# Simulated properties of NaTi3Al3Br4Cl18, polymorph S424

The nominal charges in NaTi3Al3Br4Cl18 are Na +1, Ti +4, Al +3, Br -1 and Cl -1. A structure search gave the polymorphs and their orderings their names. “The learned potential” is the interatomic potential of that search. Our DFT code, like VASP, is a plane-wave DFT code. These logs supplement a report on the compound, whose other calculations supply the inputs that aren't derived here.

S424, an ordered state, as relaxed in r²SCAN+rVV10 with no U, in fractional coordinates:
P1; a 9.505, b 13.157, c 14.330, α 96.8, β 101.0, γ 97.5
Na 0.652 0.888 0.027
Na 0.652 0.388 0.027
Ti 0.032 0.985 0.490
Ti 0.628 0.687 0.648
Ti 0.484 0.717 0.268
Ti 0.032 0.481 0.488
Ti 0.629 0.186 0.645
Ti 0.482 0.218 0.268
Al 0.985 0.849 0.135
Al 0.031 0.921 0.894
Al 0.377 0.602 0.894
Al 0.986 0.350 0.135
Al 0.031 0.422 0.893
Al 0.379 0.100 0.896
Br 0.559 0.533 0.542
Br 0.143 0.844 0.525
Br 0.700 0.653 0.291
Br 0.003 0.573 0.630
Br 0.558 0.031 0.541
Br 0.698 0.152 0.291
Br 0.427 0.263 0.657
Br 0.004 0.076 0.633
Cl 0.811 0.935 0.887
Cl 0.821 0.934 0.394
Cl 0.381 0.518 0.762
Cl 0.423 0.766 0.906
Cl 0.136 0.869 0.030
Cl 0.494 0.841 0.177
Cl 0.490 0.546 0.016
Cl 0.452 0.781 0.408
Cl 0.815 0.731 0.058
Cl 0.441 0.761 0.661
Cl 0.170 0.580 0.421
Cl 0.117 0.812 0.256
Cl 0.742 0.662 0.788
Cl 0.774 0.792 0.590
Cl 0.307 0.591 0.206
Cl 0.085 0.829 0.782
Cl 0.904 0.992 0.154
Cl 0.140 0.586 0.913
Cl 0.811 0.435 0.886
Cl 0.821 0.434 0.391
Cl 0.385 0.012 0.766
Cl 0.129 0.345 0.521
Cl 0.424 0.263 0.907
Cl 0.136 0.369 0.029
Cl 0.493 0.341 0.176
Cl 0.491 0.047 0.020
Cl 0.451 0.285 0.406
Cl 0.816 0.231 0.058
Cl 0.166 0.086 0.421
Cl 0.117 0.313 0.257
Cl 0.741 0.162 0.787
Cl 0.774 0.291 0.587
Cl 0.304 0.092 0.207
Cl 0.087 0.331 0.781
Cl 0.904 0.492 0.153
Cl 0.141 0.085 0.913
Na has 6 Cl at 2.71–2.93 Å; Ti has 4 Br/Cl at 2.16–2.32 Å; Al has 4 Cl at 2.07–2.30 Å.
By those neighbours, no two Na share an anion; no two Ti share an anion; the Al polyhedra share corners with one another and form isolated groups. All the bonds between cations and anions together form isolated groups and sheets.

A calculation below may use another cell or other axes, or relax the structure again.

## Charges and bonding of NaTi3Al3Br4Cl18 in polymorph S424

It is one ordered structure, in space group P1.

Bader's analysis divides space at the surfaces across which the electron density has no gradient, so that each nucleus has a basin. The basins were found in the density of all electrons, rebuilt from the projector-augmented waves, with the weights of Yu and Trinkle in critic2. The smooth valence density was then added up in them, since a grid can't resolve the cusps at the nuclei.

The cell has 58 atoms, and these vectors in Å, which fix the axes x, y and z and all fractional coordinates: a₁ = (9.5051, -0.0171, -0.0059); a₂ = (-1.6996, 13.0469, 0.0058); a₃ = (-2.7257, -2.0821, 13.9137). The density is that of r²SCAN+rVV10 in VASP at 600 eV, on a 2×2×2 mesh of k-points, and is tabulated on a grid of 160×240×240 points.

```
       N       E                     dE             d eps       ncg     rms          rms(c)
DAV:   1    -0.549913000077E+03   -0.54991E+03   -0.10399E+01  6880   0.176E+01    0.771E+00
DAV:   2    -0.549582217001E+03    0.33078E+00   -0.19755E+00  7728   0.152E+01    0.577E+00
DAV:   3    -0.549230512009E+03    0.35170E+00   -0.37499E-01  7144   0.943E+00    0.345E+00
DAV:   4    -0.549225306715E+03    0.52053E-02   -0.14537E-01  7656   0.281E+00    0.695E-01
DAV:   5    -0.549224235113E+03    0.10716E-02   -0.52596E-02  7528   0.175E+00    0.548E-01
DAV:   6    -0.549220234998E+03    0.40001E-02   -0.59517E-03  7160   0.796E-01    0.327E-01
DAV:   7    -0.549219869867E+03    0.36513E-03   -0.26770E-03  7632   0.172E-01    0.143E-01
DAV:   8    -0.549219833590E+03    0.36277E-04   -0.30174E-04  6352   0.814E-02    0.675E-02
DAV:   9    -0.549219794030E+03    0.39560E-04   -0.46186E-05  3952   0.623E-02    0.202E-02
DAV:  10    -0.549219785951E+03    0.80794E-05   -0.29616E-05  3256   0.515E-02
   1 F= -.54921979E+03 E0= -.54921979E+03  d E =-.212587E-13
```

This is critic2's table, with the atoms in order of atomic number. Volumes are in bohr³, each of 0.14818 Å³. The last column has the valence electrons in each basin, and the columns cp, ncp and mult, which label the sites, aren't used. Nor are Pop and Lap, the sums of the whole density and its Laplacian, which the cusps spoil.

```
* Integrated atomic properties
# Integrable properties 1 to 4
# Id   cp   ncp   Name  Z   mult     Volume            Pop             Lap          electrons
  1    1    1      Na   11  --   6.35774042E+01  1.00396151E+01 -5.87232473E-03  6.11511063E+00
  2    2    2      Na   11  --   6.35639814E+01  1.00567044E+01  4.94247479E-03  6.11494288E+00
  3    3    3      Al   13  --   3.20628534E+01  1.04600222E+01  8.65577758E-02  6.11568546E-01
  4    4    4      Al   13  --   3.28375972E+01  1.05492912E+01  3.93834214E-01  6.11175371E-01
  5    5    5      Al   13  --   3.26265311E+01  1.04171783E+01 -3.08412558E-01  6.09621967E-01
  6    6    6      Al   13  --   3.20553422E+01  1.05060923E+01  1.22076038E-01  6.11594398E-01
  7    7    7      Al   13  --   3.28654933E+01  1.05783680E+01  3.96112530E-01  6.11191686E-01
  8    8    8      Al   13  --   3.26749193E+01  1.05917282E+01  2.81136764E-01  6.09956829E-01
  9    9    9      Cl   17  --   2.53867057E+02  1.76909028E+01 -3.07480950E-01  7.79841874E+00
  10   10   10     Cl   17  --   2.32112521E+02  1.72399898E+01 -3.76264573E-01  7.52938081E+00
  11   11   11     Cl   17  --   2.42450325E+02  1.82026945E+01  1.91091033E-01  7.79400391E+00
  12   12   12     Cl   17  --   2.35452095E+02  1.75765267E+01 -1.79932408E-01  7.80427023E+00
  13   13   13     Cl   17  --   2.18886105E+02  1.78108651E+01  3.24540902E-01  7.82740129E+00
  14   14   14     Cl   17  --   2.47655140E+02  1.75016632E+01 -3.15333878E-02  7.56859132E+00
  15   15   15     Cl   17  --   2.39544824E+02  1.77483138E+01 -8.09134569E-02  7.81416759E+00
  16   16   16     Cl   17  --   2.21637890E+02  1.72197968E+01 -2.60817935E-01  7.48252736E+00
  17   17   17     Cl   17  --   2.46684315E+02  1.75989772E+01  3.17477980E-01  7.81129955E+00
  18   18   18     Cl   17  --   2.34759109E+02  1.71248482E+01  3.25357637E-01  7.49574653E+00
  19   19   19     Cl   17  --   2.46112643E+02  1.82270389E+01  8.88722063E-03  7.50005497E+00
  20   20   20     Cl   17  --   2.61208095E+02  1.76059767E+01 -5.46785031E-01  7.79374660E+00
  21   21   21     Cl   17  --   2.33441178E+02  1.75070266E+01 -7.92246975E-02  7.52692954E+00
  22   22   22     Cl   17  --   2.32870403E+02  1.74284256E+01  2.75468342E-01  7.50789959E+00
  23   23   23     Cl   17  --   2.41862226E+02  1.73988045E+01  3.53524704E-01  7.49919898E+00
  24   24   24     Cl   17  --   2.34791699E+02  1.76719785E+01  1.62749217E-01  7.77757813E+00
  25   25   25     Cl   17  --   2.48318540E+02  1.81368011E+01  7.73276260E-02  7.80719350E+00
  26   26   26     Cl   17  --   2.34363964E+02  1.75718883E+01  2.81517919E-01  7.82280839E+00
  27   27   27     Cl   17  --   2.53835985E+02  1.76266049E+01 -3.55382816E-01  7.79850740E+00
  28   28   28     Cl   17  --   2.32063013E+02  1.76681042E+01 -2.88319479E-01  7.52468732E+00
  29   29   29     Cl   17  --   2.43081378E+02  1.80730529E+01  9.70975428E-02  7.79357221E+00
  30   30   30     Cl   17  --   2.38349998E+02  1.76829332E+01  2.33289818E-01  7.49394607E+00
  31   31   31     Cl   17  --   2.34839190E+02  1.76598344E+01 -1.50801597E-01  7.80609537E+00
  32   32   32     Cl   17  --   2.19317227E+02  1.78314671E+01  2.03309980E-01  7.82711696E+00
  33   33   33     Cl   17  --   2.46627297E+02  1.80415384E+01  9.06951571E-02  7.57079412E+00
  34   34   34     Cl   17  --   2.37261605E+02  1.76469406E+01 -1.62398297E-01  7.81415580E+00
  35   35   35     Cl   17  --   2.22598914E+02  1.72662822E+01 -4.08232054E-01  7.48057768E+00
  36   36   36     Cl   17  --   2.47700173E+02  1.75795040E+01  5.91239398E-01  7.81107138E+00
  37   37   37     Cl   17  --   2.45727284E+02  1.73331109E+01  3.06894424E-02  7.50232428E+00
  38   38   38     Cl   17  --   2.59640379E+02  1.75282272E+01 -6.58783264E-01  7.79221835E+00
  39   39   39     Cl   17  --   2.33876690E+02  1.76331525E+01 -9.80456005E-02  7.53089014E+00
  40   40   40     Cl   17  --   2.33230134E+02  1.80557870E+01  1.03280603E-01  7.51443308E+00
  41   41   41     Cl   17  --   2.41698556E+02  1.73673169E+01  4.33366646E-01  7.49881812E+00
  42   42   42     Cl   17  --   2.35557885E+02  1.75126921E+01 -3.02578859E-01  7.77738893E+00
  43   43   43     Cl   17  --   2.48110997E+02  1.76560539E+01 -7.33198285E-01  7.80741634E+00
  44   44   44     Cl   17  --   2.34645921E+02  1.75877675E+01 -9.79654688E-02  7.82273818E+00
  45   45   45     Ti   22  --   6.90856627E+01  1.94645286E+01  8.81093451E-03  1.00756114E+01
  46   46   46     Ti   22  --   6.64208461E+01  1.94096432E+01  1.37829514E-02  1.00321949E+01
  47   47   47     Ti   22  --   6.70156680E+01  1.94854479E+01  1.60134908E-01  1.00314728E+01
  48   48   48     Ti   22  --   6.74886019E+01  2.03896280E+01 -7.29024125E-03  1.00332164E+01
  49   49   49     Ti   22  --   6.79475899E+01  1.98094671E+01  8.49329229E-02  1.00738963E+01
  50   50   50     Ti   22  --   6.69622847E+01  1.99924189E+01  5.02403995E-01  1.00317713E+01
  51   51   51     Br   35  --   2.95131760E+02  3.52266949E+01  3.98718480E-01  7.44809535E+00
  52   52   52     Br   35  --   2.74505922E+02  3.48642213E+01 -3.56789996E-02  7.42502567E+00
  53   53   53     Br   35  --   2.97036308E+02  3.48995661E+01 -4.99961797E-01  7.41797536E+00
  54   54   54     Br   35  --   2.86275389E+02  3.40430284E+01  1.75929793E-01  7.45315525E+00
  55   55   55     Br   35  --   2.95685394E+02  3.44922939E+01  5.03414314E-02  7.45132523E+00
  56   56   56     Br   35  --   2.96244597E+02  3.42805326E+01 -4.76587168E-01  7.41833397E+00
  57   57   57     Br   35  --   2.69512091E+02  3.41722929E+01 -2.02585544E-01  7.42620391E+00
  58   58   58     Br   35  --   2.84704108E+02  3.49040301E+01 -1.25579590E-01  7.45859126E+00
------------------------------------------------------------------------------------------------
  Sum                            1.16404611E+04  1.11364568E+03  7.42275685E-12  4.12000000E+02
```

critic2 took 41.1 s, reading the grids included, with 16 threads (AMD EPYC).

The basins hold 412.000 of the cell's 412 valence electrons, and fill 1724.94 of its 1724.94 Å³. An atom's charge is the valence count that the calculation gives it, less the electrons N in its basin. Its radius is that of a sphere of the basin's volume.

| Site | Atoms | Fractional position | Valence | N | Charge (e) | Volume (Å³) | Radius (Å) |
| --- | --- | --- | --- | --- | --- | --- | --- |
| Na1 | 1 | 0.652 0.888 0.027 | 7 | 6.115 | +0.885 | 9.42 | 1.31 |
| Na2 | 1 | 0.652 0.388 0.027 | 7 | 6.115 | +0.885 | 9.42 | 1.31 |
| Ti1 | 1 | 0.032 0.985 0.490 | 12 | 10.076 | +1.924 | 10.24 | 1.35 |
| Ti2 | 1 | 0.628 0.687 0.648 | 12 | 10.032 | +1.968 | 9.84 | 1.33 |
| Ti3 | 1 | 0.484 0.717 0.268 | 12 | 10.031 | +1.969 | 9.93 | 1.33 |
| Ti4 | 1 | 0.032 0.481 0.488 | 12 | 10.033 | +1.967 | 10.00 | 1.34 |
| Ti5 | 1 | 0.629 0.186 0.645 | 12 | 10.074 | +1.926 | 10.07 | 1.34 |
| Ti6 | 1 | 0.482 0.218 0.268 | 12 | 10.032 | +1.968 | 9.92 | 1.33 |
| Al1 | 1 | 0.985 0.849 0.135 | 3 | 0.612 | +2.388 | 4.75 | 1.04 |
| Al2 | 1 | 0.031 0.921 0.894 | 3 | 0.611 | +2.389 | 4.87 | 1.05 |
| Al3 | 1 | 0.377 0.602 0.894 | 3 | 0.610 | +2.390 | 4.83 | 1.05 |
| Al4 | 1 | 0.986 0.350 0.135 | 3 | 0.612 | +2.388 | 4.75 | 1.04 |
| Al5 | 1 | 0.031 0.421 0.893 | 3 | 0.611 | +2.389 | 4.87 | 1.05 |
| Al6 | 1 | 0.379 0.100 0.896 | 3 | 0.610 | +2.390 | 4.84 | 1.05 |
| Br1 | 1 | 0.559 0.533 0.542 | 7 | 7.448 | -0.448 | 43.73 | 2.19 |
| Br2 | 1 | 0.143 0.844 0.525 | 7 | 7.425 | -0.425 | 40.68 | 2.13 |
| Br3 | 1 | 0.700 0.653 0.291 | 7 | 7.418 | -0.418 | 44.02 | 2.19 |
| Br4 | 1 | 0.003 0.573 0.630 | 7 | 7.453 | -0.453 | 42.42 | 2.16 |
| Br5 | 1 | 0.558 0.031 0.541 | 7 | 7.451 | -0.451 | 43.82 | 2.19 |
| Br6 | 1 | 0.698 0.152 0.291 | 7 | 7.418 | -0.418 | 43.90 | 2.19 |
| Br7 | 1 | 0.427 0.263 0.657 | 7 | 7.426 | -0.426 | 39.94 | 2.12 |
| Br8 | 1 | 0.004 0.076 0.633 | 7 | 7.459 | -0.459 | 42.19 | 2.16 |
| Cl1 | 1 | 0.811 0.935 0.887 | 7 | 7.798 | -0.798 | 37.62 | 2.08 |
| Cl2 | 1 | 0.821 0.934 0.394 | 7 | 7.529 | -0.529 | 34.40 | 2.02 |
| Cl3 | 1 | 0.381 0.518 0.762 | 7 | 7.794 | -0.794 | 35.93 | 2.05 |
| Cl4 | 1 | 0.423 0.766 0.906 | 7 | 7.804 | -0.804 | 34.89 | 2.03 |
| Cl5 | 1 | 0.136 0.869 0.030 | 7 | 7.827 | -0.827 | 32.44 | 1.98 |
| Cl6 | 1 | 0.494 0.841 0.177 | 7 | 7.569 | -0.569 | 36.70 | 2.06 |
| Cl7 | 1 | 0.490 0.546 0.016 | 7 | 7.814 | -0.814 | 35.50 | 2.04 |
| Cl8 | 1 | 0.452 0.781 0.408 | 7 | 7.482 | -0.482 | 32.84 | 1.99 |
| Cl9 | 1 | 0.815 0.731 0.058 | 7 | 7.811 | -0.811 | 36.55 | 2.06 |
| Cl10 | 1 | 0.441 0.761 0.661 | 7 | 7.496 | -0.496 | 34.79 | 2.03 |
| Cl11 | 1 | 0.170 0.580 0.421 | 7 | 7.500 | -0.500 | 36.47 | 2.06 |
| Cl12 | 1 | 0.117 0.812 0.256 | 7 | 7.794 | -0.794 | 38.71 | 2.10 |
| Cl13 | 1 | 0.742 0.662 0.788 | 7 | 7.527 | -0.527 | 34.59 | 2.02 |
| Cl14 | 1 | 0.774 0.792 0.590 | 7 | 7.508 | -0.508 | 34.51 | 2.02 |
| Cl15 | 1 | 0.307 0.591 0.206 | 7 | 7.499 | -0.499 | 35.84 | 2.05 |
| Cl16 | 1 | 0.085 0.829 0.782 | 7 | 7.778 | -0.778 | 34.79 | 2.03 |
| Cl17 | 1 | 0.904 0.992 0.154 | 7 | 7.807 | -0.807 | 36.80 | 2.06 |
| Cl18 | 1 | 0.140 0.586 0.913 | 7 | 7.823 | -0.823 | 34.73 | 2.02 |
| Cl19 | 1 | 0.811 0.435 0.886 | 7 | 7.798 | -0.798 | 37.61 | 2.08 |
| Cl20 | 1 | 0.821 0.434 0.391 | 7 | 7.525 | -0.525 | 34.39 | 2.02 |
| Cl21 | 1 | 0.385 0.012 0.766 | 7 | 7.794 | -0.794 | 36.02 | 2.05 |
| Cl22 | 1 | 0.129 0.345 0.521 | 7 | 7.494 | -0.494 | 35.32 | 2.04 |
| Cl23 | 1 | 0.424 0.263 0.907 | 7 | 7.806 | -0.806 | 34.80 | 2.03 |
| Cl24 | 1 | 0.136 0.369 0.029 | 7 | 7.827 | -0.827 | 32.50 | 1.98 |
| Cl25 | 1 | 0.493 0.341 0.176 | 7 | 7.571 | -0.571 | 36.55 | 2.06 |
| Cl26 | 1 | 0.491 0.047 0.020 | 7 | 7.814 | -0.814 | 35.16 | 2.03 |
| Cl27 | 1 | 0.451 0.285 0.406 | 7 | 7.481 | -0.481 | 32.99 | 1.99 |
| Cl28 | 1 | 0.816 0.231 0.058 | 7 | 7.811 | -0.811 | 36.71 | 2.06 |
| Cl29 | 1 | 0.166 0.086 0.421 | 7 | 7.502 | -0.502 | 36.41 | 2.06 |
| Cl30 | 1 | 0.117 0.313 0.257 | 7 | 7.792 | -0.792 | 38.47 | 2.09 |
| Cl31 | 1 | 0.741 0.162 0.787 | 7 | 7.531 | -0.531 | 34.66 | 2.02 |
| Cl32 | 1 | 0.774 0.291 0.587 | 7 | 7.514 | -0.514 | 34.56 | 2.02 |
| Cl33 | 1 | 0.304 0.092 0.207 | 7 | 7.499 | -0.499 | 35.82 | 2.04 |
| Cl34 | 1 | 0.087 0.331 0.781 | 7 | 7.777 | -0.777 | 34.91 | 2.03 |
| Cl35 | 1 | 0.904 0.492 0.153 | 7 | 7.807 | -0.807 | 36.77 | 2.06 |
| Cl36 | 1 | 0.141 0.085 0.913 | 7 | 7.823 | -0.823 | 34.77 | 2.02 |

For an error bar the charges were found again in r²SCAN with lighter settings: 500 eV, a 2×1×1 mesh, a grid of 144×192×200 points and no rVV10.

```
* Integrated atomic properties
# Integrable properties 1 to 4
# Id   cp   ncp   Name  Z   mult     Volume            Pop             Lap          electrons
  1    1    1      Na   11  --   6.39647403E+01  9.97804200E+00  3.77297323E-02  6.11525182E+00
  2    2    2      Na   11  --   6.39502242E+01  9.98429730E+00  3.81260147E-02  6.11508193E+00
  3    3    3      Al   13  --   3.22190864E+01  1.15492338E+01 -1.49662254E-01  6.15266541E-01
  4    4    4      Al   13  --   3.31811342E+01  1.04608353E+01 -8.70209718E-02  6.16218416E-01
  5    5    5      Al   13  --   3.25540021E+01  1.03858403E+01 -3.06886137E-01  6.10841240E-01
  6    6    6      Al   13  --   3.22092562E+01  1.12342714E+01 -4.39642113E-01  6.15283616E-01
  7    7    7      Al   13  --   3.32176323E+01  1.04326849E+01 -2.96042098E-02  6.16344213E-01
  8    8    8      Al   13  --   3.26005038E+01  1.05190033E+01 -1.30834576E-01  6.11423761E-01
  9    9    9      Cl   17  --   2.54087113E+02  1.72772079E+01  2.04697922E-02  7.79703750E+00
  10   10   10     Cl   17  --   2.32343325E+02  1.72812563E+01 -1.58451364E-01  7.52834858E+00
  11   11   11     Cl   17  --   2.42289951E+02  1.73391393E+01  2.09591044E-01  7.79291060E+00
  12   12   12     Cl   17  --   2.35109448E+02  1.97919225E+01  9.44926769E-01  7.80330268E+00
  13   13   13     Cl   17  --   2.19107808E+02  1.80684107E+01 -5.86219593E-01  7.82627906E+00
  14   14   14     Cl   17  --   2.47388448E+02  1.70647029E+01 -2.35355770E-01  7.56837659E+00
  15   15   15     Cl   17  --   2.39438559E+02  1.76627429E+01 -8.15909354E-02  7.81347249E+00
  16   16   16     Cl   17  --   2.21812896E+02  1.73374956E+01  4.41806774E-01  7.48164802E+00
  17   17   17     Cl   17  --   2.46398070E+02  1.72804017E+01  4.50935253E-01  7.80976190E+00
  18   18   18     Cl   17  --   2.34825171E+02  1.75388431E+01 -9.83495836E-01  7.49450302E+00
  19   19   19     Cl   17  --   2.45956077E+02  1.71380767E+01 -2.59170565E-01  7.49922676E+00
  20   20   20     Cl   17  --   2.61185467E+02  1.79621499E+01 -4.28689212E-01  7.79268078E+00
  21   21   21     Cl   17  --   2.33631057E+02  1.76601826E+01 -3.02279902E-01  7.52675764E+00
  22   22   22     Cl   17  --   2.33028745E+02  1.76781739E+01 -3.59083473E-01  7.50715373E+00
  23   23   23     Cl   17  --   2.41784353E+02  1.71713521E+01  3.13560332E-01  7.49811030E+00
  24   24   24     Cl   17  --   2.34585655E+02  1.75057960E+01  6.94273328E-01  7.77599277E+00
  25   25   25     Cl   17  --   2.48164663E+02  1.75659840E+01  8.67598407E-01  7.80593532E+00
  26   26   26     Cl   17  --   2.34428256E+02  1.73145170E+01 -2.93312925E-01  7.82227462E+00
  27   27   27     Cl   17  --   2.54069172E+02  1.73268150E+01  2.55223582E-02  7.79716161E+00
  28   28   28     Cl   17  --   2.32272112E+02  1.79515746E+01  4.77267094E-01  7.52336207E+00
  29   29   29     Cl   17  --   2.42901625E+02  1.74085006E+01  1.45702514E-01  7.79247057E+00
  30   30   30     Cl   17  --   2.38321076E+02  1.71743632E+01  5.20471034E-02  7.49389910E+00
  31   31   31     Cl   17  --   2.34496512E+02  1.74251723E+01 -1.62127985E-01  7.80485471E+00
  32   32   32     Cl   17  --   2.19547106E+02  1.77866571E+01 -1.33527874E-01  7.82602345E+00
  33   33   33     Cl   17  --   2.46373850E+02  1.76953650E+01  3.18475491E-01  7.57062202E+00
  34   34   34     Cl   17  --   2.37139482E+02  1.82236019E+01  2.26101376E-01  7.81339765E+00
  35   35   35     Cl   17  --   2.22780710E+02  1.74968065E+01  4.40520750E-01  7.47976833E+00
  36   36   36     Cl   17  --   2.47422799E+02  1.72819172E+01  1.52775382E-01  7.80954044E+00
  37   37   37     Cl   17  --   2.45552536E+02  1.72566253E+01 -1.69288817E-01  7.50181247E+00
  38   38   38     Cl   17  --   2.59617831E+02  1.76703323E+01 -2.49731961E-01  7.79121087E+00
  39   39   39     Cl   17  --   2.34063974E+02  1.71903493E+01  1.09734771E-02  7.53085506E+00
  40   40   40     Cl   17  --   2.33432725E+02  1.70880078E+01 -1.47556572E-02  7.51405291E+00
  41   41   41     Cl   17  --   2.41639090E+02  1.71679615E+01  2.48077737E-01  7.49774517E+00
  42   42   42     Cl   17  --   2.35358089E+02  1.72668230E+01 -6.82478236E-02  7.77583449E+00
  43   43   43     Cl   17  --   2.47924315E+02  1.72437566E+01  3.46186676E-02  7.80606690E+00
  44   44   44     Cl   17  --   2.34727420E+02  1.73437264E+01  4.04319696E-02  7.82221286E+00
  45   45   45     Ti   22  --   6.91066653E+01  2.03925417E+01 -4.27125440E-02  1.00770177E+01
  46   46   46     Ti   22  --   6.65210254E+01  1.92503901E+01  1.62943165E-02  1.00342324E+01
  47   47   47     Ti   22  --   6.72346317E+01  1.96922249E+01  5.79835455E-01  1.00345617E+01
  48   48   48     Ti   22  --   6.75533522E+01  1.91836327E+01 -4.33478417E-02  1.00356475E+01
  49   49   49     Ti   22  --   6.80765352E+01  1.96063011E+01 -4.98647708E-03  1.00757535E+01
  50   50   50     Ti   22  --   6.71777233E+01  1.92383097E+01  1.19707207E-01  1.00348830E+01
  51   51   51     Br   35  --   2.94716964E+02  3.39475208E+01 -2.51422626E-01  7.44844549E+00
  52   52   52     Br   35  --   2.74570382E+02  3.47034166E+01 -1.95815891E-01  7.42621773E+00
  53   53   53     Br   35  --   2.96879669E+02  3.52360912E+01 -5.10656829E-01  7.41646696E+00
  54   54   54     Br   35  --   2.86020820E+02  3.53624240E+01  7.57187677E-02  7.45318083E+00
  55   55   55     Br   35  --   2.95302435E+02  3.46324964E+01 -3.86619927E-01  7.45180879E+00
  56   56   56     Br   35  --   2.96124172E+02  3.41524028E+01  1.99236303E-01  7.41691060E+00
  57   57   57     Br   35  --   2.69571649E+02  3.38198256E+01  2.72970266E-02  7.42551992E+00
  58   58   58     Br   35  --   2.84503010E+02  3.38873966E+01 -1.45078354E-01  7.45897804E+00
------------------------------------------------------------------------------------------------
  Sum                            1.16404611E+04  1.10828589E+03  8.84825546E-12  4.11999999E+02
```

critic2 took 23.2 s, reading the grids included, with 16 threads (AMD EPYC).

Then they were found with those settings in the hybrid HSE06.

```
       N       E                     dE             d eps       ncg     rms          rms(c)
DAV:   1    -0.304135365660E+03   -0.30414E+03   -0.65440E+00  1496   0.191E+01    0.136E+01
DAV:   2    -0.303903145558E+03    0.23222E+00   -0.76832E-01  1760   0.584E+00    0.132E+01
DAV:   3    -0.303929397463E+03   -0.26252E-01   -0.27465E-01  1824   0.301E+00    0.107E+01
DAV:   4    -0.303929321286E+03    0.76178E-04   -0.35797E-02  1472   0.964E-01    0.811E+00
DAV:   5    -0.303920342284E+03    0.89790E-02   -0.57917E-03   880   0.753E-01    0.606E+00
DAV:   6    -0.303921890276E+03   -0.15480E-02   -0.20486E-02  1192   0.356E-01    0.454E+00
DAV:   7    -0.303921191756E+03    0.69852E-03   -0.77876E-04   656   0.397E-01    0.340E+00
DAV:   8    -0.303921123458E+03    0.68298E-04   -0.14351E-03   560   0.215E-01    0.254E+00
DAV:   9    -0.303921102719E+03    0.20739E-04   -0.74226E-04   528   0.275E-01    0.190E+00
DAV:  10    -0.303921104306E+03   -0.15868E-05   -0.74910E-04   528   0.170E-01    0.142E+00
DAV:  11    -0.303921135148E+03   -0.30842E-04   -0.53124E-04   528   0.249E-01    0.106E+00
DAV:  12    -0.303921169125E+03   -0.33977E-04   -0.45268E-04   528   0.148E-01    0.788E-01
DAV:  13    -0.303921202499E+03   -0.33374E-04   -0.36227E-04   528   0.198E-01    0.582E-01
DAV:  14    -0.303921230010E+03   -0.27511E-04   -0.28572E-04   528   0.123E-01
   1 F= -.30392123E+03 E0= -.30392123E+03  d E =-.122349E-42
```

```
* Integrated atomic properties
# Integrable properties 1 to 4
# Id   cp   ncp   Name  Z   mult     Volume            Pop             Lap          electrons
  1    1    1      Na   11  --   6.42552169E+01  9.98062404E+00  4.52363423E-02  6.11766142E+00
  2    2    2      Na   11  --   6.42403023E+01  9.98688412E+00  4.54684171E-02  6.11747864E+00
  3    3    3      Al   13  --   3.28159995E+01  1.15696061E+01 -1.83199215E-01  6.34881542E-01
  4    4    4      Al   13  --   3.37899025E+01  1.04809043E+01 -8.08925195E-02  6.35581278E-01
  5    5    5      Al   13  --   3.31554562E+01  1.04060264E+01 -2.76415271E-01  6.30333494E-01
  6    6    6      Al   13  --   3.28059560E+01  1.12545982E+01 -4.74565912E-01  6.34888716E-01
  7    7    7      Al   13  --   3.38274317E+01  1.04527679E+01 -2.31971390E-02  6.35708322E-01
  8    8    8      Al   13  --   3.32024340E+01  1.05392157E+01 -1.23449975E-01  6.30917530E-01
  9    9    9      Cl   17  --   2.53840245E+02  1.72715980E+01  1.77790002E-02  7.79133476E+00
  10   10   10     Cl   17  --   2.32246628E+02  1.72954589E+01 -1.61077751E-01  7.54264167E+00
  11   11   11     Cl   17  --   2.41821164E+02  1.73343593E+01  2.13231462E-01  7.78801363E+00
  12   12   12     Cl   17  --   2.34747453E+02  1.97862696E+01  1.02177561E+00  7.79781723E+00
  13   13   13     Cl   17  --   2.18820612E+02  1.80604195E+01 -4.66131584E-01  7.81836755E+00
  14   14   14     Cl   17  --   2.47561844E+02  1.70772110E+01 -1.97189572E-01  7.58165423E+00
  15   15   15     Cl   17  --   2.39076491E+02  1.76575376E+01 -9.55776056E-02  7.80852830E+00
  16   16   16     Cl   17  --   2.21926480E+02  1.73532215E+01  4.79589348E-01  7.49802950E+00
  17   17   17     Cl   17  --   2.46140427E+02  1.72748315E+01  4.30439042E-01  7.80434806E+00
  18   18   18     Cl   17  --   2.35040990E+02  1.75547056E+01 -9.85326331E-01  7.51044152E+00
  19   19   19     Cl   17  --   2.46100367E+02  1.71534627E+01 -2.46162975E-01  7.51481489E+00
  20   20   20     Cl   17  --   2.60663970E+02  1.79576872E+01 -4.82600489E-01  7.78810305E+00
  21   21   21     Cl   17  --   2.33872115E+02  1.76748638E+01 -3.87921873E-01  7.54147519E+00
  22   22   22     Cl   17  --   2.33080895E+02  1.76934826E+01 -3.58422866E-01  7.52238988E+00
  23   23   23     Cl   17  --   2.42132203E+02  1.71860344E+01  3.19351611E-01  7.51354395E+00
  24   24   24     Cl   17  --   2.34199742E+02  1.75006645E+01  6.72794052E-01  7.77078559E+00
  25   25   25     Cl   17  --   2.47904493E+02  1.75606935E+01  8.90470907E-01  7.80078229E+00
  26   26   26     Cl   17  --   2.34332056E+02  1.73068382E+01 -3.42459498E-01  7.81470173E+00
  27   27   27     Cl   17  --   2.53818448E+02  1.73212019E+01  1.50023855E-02  7.79130963E+00
  28   28   28     Cl   17  --   2.32224455E+02  1.79665738E+01  4.52568830E-01  7.53855962E+00
  29   29   29     Cl   17  --   2.42409260E+02  1.74035676E+01  1.74476108E-01  7.78698550E+00
  30   30   30     Cl   17  --   2.38480588E+02  1.71902955E+01  3.93568809E-02  7.50988727E+00
  31   31   31     Cl   17  --   2.34119758E+02  1.74197638E+01 -1.24028461E-01  7.79936440E+00
  32   32   32     Cl   17  --   2.19257412E+02  1.77786718E+01 -4.05085921E-02  7.81814229E+00
  33   33   33     Cl   17  --   2.46526586E+02  1.77076614E+01  3.34816988E-01  7.58366257E+00
  34   34   34     Cl   17  --   2.36763488E+02  1.82183652E+01  2.11483865E-01  7.80839488E+00
  35   35   35     Cl   17  --   2.22901198E+02  1.75124347E+01  4.35813273E-01  7.49591034E+00
  36   36   36     Cl   17  --   2.47177913E+02  1.72763571E+01  1.00225374E-01  7.80419476E+00
  37   37   37     Cl   17  --   2.45624355E+02  1.72710282E+01 -2.02147888E-01  7.51629952E+00
  38   38   38     Cl   17  --   2.59110214E+02  1.76657866E+01 -2.82498881E-01  7.78684241E+00
  39   39   39     Cl   17  --   2.34257042E+02  1.72043569E+01 -3.18836297E-03  7.54477530E+00
  40   40   40     Cl   17  --   2.33442936E+02  1.71024460E+01 -1.62891252E-02  7.52846940E+00
  41   41   41     Cl   17  --   2.41990939E+02  1.71827310E+01  2.47679334E-01  7.51312837E+00
  42   42   42     Cl   17  --   2.34966802E+02  1.72617264E+01 -7.32114803E-02  7.77051988E+00
  43   43   43     Cl   17  --   2.47669417E+02  1.72384648E+01  4.58361789E-02  7.80105463E+00
  44   44   44     Cl   17  --   2.34638138E+02  1.73361088E+01  2.53042765E-02  7.81465469E+00
  45   45   45     Ti   22  --   6.86766238E+01  2.03349015E+01 -6.33916428E-02  1.00176881E+01
  46   46   46     Ti   22  --   6.60390144E+01  1.91876506E+01  1.99402968E-02  9.97245241E+00
  47   47   47     Ti   22  --   6.67573477E+01  1.96307503E+01  5.21787384E-01  9.97335159E+00
  48   48   48     Ti   22  --   6.70509014E+01  1.91210882E+01 -2.56166635E-02  9.97421765E+00
  49   49   49     Ti   22  --   6.76531232E+01  1.95476862E+01  1.42521126E-02  1.00157470E+01
  50   50   50     Ti   22  --   6.67014090E+01  1.91768076E+01  1.19286293E-01  9.97363077E+00
  51   51   51     Br   35  --   2.95010185E+02  3.39626474E+01 -2.38909996E-01  7.46349459E+00
  52   52   52     Br   35  --   2.74802757E+02  3.47179467E+01 -1.96852565E-01  7.44074474E+00
  53   53   53     Br   35  --   2.97443357E+02  3.52511105E+01 -5.26300582E-01  7.43222429E+00
  54   54   54     Br   35  --   2.86429693E+02  3.53773477E+01  7.94901777E-02  7.46799192E+00
  55   55   55     Br   35  --   2.95534782E+02  3.46467572E+01 -4.13870585E-01  7.46569810E+00
  56   56   56     Br   35  --   2.96668024E+02  3.41676193E+01  2.17663071E-01  7.43259116E+00
  57   57   57     Br   35  --   2.69869079E+02  3.38346701E+01  1.94315492E-02  7.44011993E+00
  58   58   58     Br   35  --   2.84844978E+02  3.39013035E+01 -1.19144767E-01  7.47266702E+00
------------------------------------------------------------------------------------------------
  Sum                            1.16404611E+04  1.10828579E+03  2.18580709E-12  4.11999999E+02
```

The error bar is the root of the sum of the squares of the two changes in each element's mean. It covers the settings and the choice between these two functionals, and not the choice of how to divide space.

| Element | First run (e) | Lighter settings (e) | HSE06 (e) | ± |
| --- | --- | --- | --- | --- |
| Na | +0.885 | +0.885 | +0.882 | 0.002 |
| Ti | +1.954 | +1.951 | +2.012 | 0.061 |
| Al | +2.389 | +2.386 | +2.366 | 0.020 |
| Br | -0.437 | -0.437 | -0.452 | 0.015 |
| Cl | -0.676 | -0.675 | -0.678 | 0.004 |

Hirshfeld's rule divides space otherwise. It shares the density at each point among the atoms in proportion to their free, neutral densities, and usually gives smaller charges. Here it was applied to the smooth valence density of the first run.

```
* Integrated atomic properties
# Integrable properties 1 to 4
# Id   cp   ncp   Name  Z   mult     Volume            Pop             Lap          electrons
  1    1    1      Na   11  --   1.77041215E+02  1.07512026E+01  1.62347721E+00  6.82000605E+00
  2    2    2      Na   11  --   1.77507029E+02  1.07681733E+01  1.62353458E+00  6.81975166E+00
  3    3    3      Al   13  --   1.88362563E+02  1.25456293E+01  3.22405901E+00  2.71504363E+00
  4    4    4      Al   13  --   1.83362441E+02  1.26061763E+01  3.21335444E+00  2.68430210E+00
  5    5    5      Al   13  --   1.83462087E+02  1.24885203E+01  3.22544999E+00  2.69808429E+00
  6    6    6      Al   13  --   1.88321554E+02  1.25915546E+01  3.22304084E+00  2.71486350E+00
  7    7    7      Al   13  --   1.83895284E+02  1.26348294E+01  3.21127157E+00  2.68389547E+00
  8    8    8      Al   13  --   1.82450932E+02  1.26633755E+01  3.22267356E+00  2.69871956E+00
  9    9    9      Cl   17  --   1.91314057E+02  1.70101737E+01 -1.12264071E+00  7.11336444E+00
  10   10   10     Cl   17  --   1.89574423E+02  1.68177928E+01 -7.78640313E-01  7.11279099E+00
  11   11   11     Cl   17  --   1.89491763E+02  1.75586413E+01 -1.01841335E+00  7.14458255E+00
  12   12   12     Cl   17  --   1.79234679E+02  1.69128108E+01 -1.08993203E+00  7.13646320E+00
  13   13   13     Cl   17  --   1.68037126E+02  1.70020520E+01 -1.36219601E+00  7.01412080E+00
  14   14   14     Cl   17  --   1.92212072E+02  1.70285593E+01 -9.02606593E-01  7.10142670E+00
  15   15   15     Cl   17  --   1.77760258E+02  1.70722165E+01 -1.15147610E+00  7.13435380E+00
  16   16   16     Cl   17  --   1.84967364E+02  1.68149358E+01 -7.22271337E-01  7.08358485E+00
  17   17   17     Cl   17  --   1.88451428E+02  1.69288843E+01 -1.09422865E+00  7.13771925E+00
  18   18   18     Cl   17  --   1.95277519E+02  1.67267020E+01 -6.93497320E-01  7.10338552E+00
  19   19   19     Cl   17  --   2.01512369E+02  1.78251254E+01 -7.13914102E-01  7.10393732E+00
  20   20   20     Cl   17  --   2.01350534E+02  1.69654793E+01 -1.01287735E+00  7.14796569E+00
  21   21   21     Cl   17  --   1.91812444E+02  1.70881069E+01 -7.67413306E-01  7.11378428E+00
  22   22   22     Cl   17  --   1.91186775E+02  1.70167652E+01 -7.53680172E-01  7.10208878E+00
  23   23   23     Cl   17  --   1.98934544E+02  1.69956455E+01 -7.13821651E-01  7.10192850E+00
  24   24   24     Cl   17  --   1.88834626E+02  1.70480240E+01 -9.29304184E-01  7.14763467E+00
  25   25   25     Cl   17  --   1.92383000E+02  1.74720282E+01 -1.07213413E+00  7.13845653E+00
  26   26   26     Cl   17  --   1.79365880E+02  1.67689112E+01 -1.35120225E+00  7.01535334E+00
  27   27   27     Cl   17  --   1.91457926E+02  1.69465848E+01 -1.12084139E+00  7.11411122E+00
  28   28   28     Cl   17  --   1.89623193E+02  1.72469528E+01 -7.75356532E-01  7.10927218E+00
  29   29   29     Cl   17  --   1.90901503E+02  1.74310922E+01 -1.00361373E+00  7.14615821E+00
  30   30   30     Cl   17  --   1.97842817E+02  1.72880848E+01 -6.85364730E-01  7.10484016E+00
  31   31   31     Cl   17  --   1.78654071E+02  1.69954454E+01 -1.09979601E+00  7.13756468E+00
  32   32   32     Cl   17  --   1.68290516E+02  1.70228428E+01 -1.36206421E+00  7.01404874E+00
  33   33   33     Cl   17  --   1.91452588E+02  1.75674096E+01 -9.06144053E-01  7.10260755E+00
  34   34   34     Cl   17  --   1.76423897E+02  1.69701969E+01 -1.15244420E+00  7.13373376E+00
  35   35   35     Cl   17  --   1.86144476E+02  1.68634413E+01 -7.15791761E-01  7.08364320E+00
  36   36   36     Cl   17  --   1.89084028E+02  1.69091252E+01 -1.09455073E+00  7.13721092E+00
  37   37   37     Cl   17  --   2.01566828E+02  1.69316595E+01 -7.07432015E-01  7.10656219E+00
  38   38   38     Cl   17  --   2.00356756E+02  1.68872930E+01 -1.01130259E+00  7.14608947E+00
  39   39   39     Cl   17  --   1.92068925E+02  1.72132701E+01 -7.67680689E-01  7.11666246E+00
  40   40   40     Cl   17  --   1.91062398E+02  1.76408504E+01 -7.61979715E-01  7.10524347E+00
  41   41   41     Cl   17  --   1.98862152E+02  1.69644777E+01 -7.10985756E-01  7.10186298E+00
  42   42   42     Cl   17  --   1.89180918E+02  1.68886212E+01 -9.27769015E-01  7.14731629E+00
  43   43   43     Cl   17  --   1.92190500E+02  1.69913841E+01 -1.06920995E+00  7.13879971E+00
  44   44   44     Cl   17  --   1.79651083E+02  1.67848540E+01 -1.35191176E+00  7.01532094E+00
  45   45   45     Ti   22  --   2.36966266E+02  2.10473966E+01  2.70773019E+00  1.16163988E+01
  46   46   46     Ti   22  --   2.24721339E+02  2.10232844E+01  2.80616405E+00  1.16127049E+01
  47   47   47     Ti   22  --   2.33780352E+02  2.10836443E+01  2.79112856E+00  1.15965583E+01
  48   48   48     Ti   22  --   2.39719880E+02  2.19937529E+01  2.77900068E+00  1.16045005E+01
  49   49   49     Ti   22  --   2.22851394E+02  2.14016114E+01  2.72033760E+00  1.16236391E+01
  50   50   50     Ti   22  --   2.32674887E+02  2.15910025E+01  2.78688017E+00  1.15972612E+01
  51   51   51     Br   35  --   2.53811065E+02  3.48492550E+01 -5.87293057E-01  7.08606231E+00
  52   52   52     Br   35  --   2.40607146E+02  3.45046621E+01 -5.32455376E-01  7.08112351E+00
  53   53   53     Br   35  --   2.55228832E+02  3.45208148E+01 -5.89663414E-01  7.05518780E+00
  54   54   54     Br   35  --   2.42952790E+02  3.36509840E+01 -6.26181081E-01  7.07673429E+00
  55   55   55     Br   35  --   2.53840510E+02  3.41134787E+01 -5.87173251E-01  7.08780057E+00
  56   56   56     Br   35  --   2.54745851E+02  3.39016158E+01 -5.85178016E-01  7.05535008E+00
  57   57   57     Br   35  --   2.36192263E+02  3.38085927E+01 -5.37359243E-01  7.07827564E+00
  58   58   58     Br   35  --   2.41449985E+02  3.45096850E+01 -6.38310598E-01  7.07974752E+00
------------------------------------------------------------------------------------------------
  Sum                            1.16404611E+04  1.11364568E+03  7.18483051E-11  4.12000000E+02
```

critic2 took 58.8 s, reading the grids included, with 16 threads (AMD EPYC).

| Element | Valence | Mean N | Hirshfeld charge (e) | Bader charge (e) |
| --- | --- | --- | --- | --- |
| Na | 7 | 6.820 | +0.180 | +0.885 |
| Ti | 12 | 11.609 | +0.391 | +1.954 |
| Al | 3 | 2.699 | +0.301 | +2.389 |
| Br | 7 | 7.075 | -0.075 | -0.437 |
| Cl | 7 | 7.109 | -0.109 | -0.676 |

The nominal charges are oxidation states that were assumed with the composition, and not calculated, so they need not be this structure's. Against them the mean Bader charges are Na +0.89 for +1 (89%), Ti +1.95 for +4 (49%), Al +2.39 for +3 (80%), Br -0.44 for -1 (44%) and Cl -0.68 for -1 (68%).

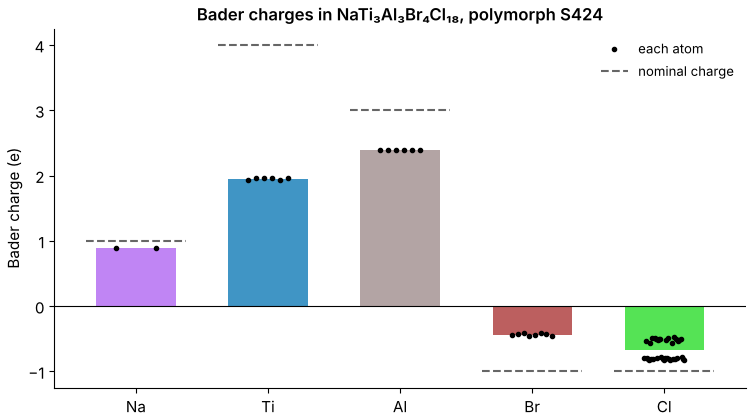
The Bader charge of each atom (dots) and each element's mean (bars), with the assumed nominal charges (dashed).

Neighbours are pairs with no third atom in the sphere that they span, and within 1.2 times either atom's nearest distance, with each distance scaled by the two covalent radii. A contact with under a fifth of the density of the densest one between the same elements is left out, as is one whose line dips twice. Along each pair's straight line the density of all electrons was interpolated, and its least value found. That lies close to the bond critical point of an unbent bond. It is low where closed shells touch, and higher where electrons are shared. Its place divides the distance into two radii.

| Pair | Distance (Å) | In the cell | Least density (e/Å³) | First radius (Å) | Second radius (Å) |
| --- | --- | --- | --- | --- | --- |
| Ti6–Cl27 | 2.159 | 1 | 0.746 | 1.01 | 1.14 |
| Ti3–Cl8 | 2.160 | 1 | 0.744 | 1.02 | 1.14 |
| Ti2–Cl10 | 2.167 | 1 | 0.730 | 1.02 | 1.15 |
| Ti4–Cl22 | 2.167 | 1 | 0.731 | 1.02 | 1.15 |
| Ti1–Cl29 | 2.168 | 1 | 0.728 | 1.02 | 1.15 |
| Ti4–Cl11 | 2.168 | 1 | 0.728 | 1.02 | 1.15 |
| Ti2–Cl14 | 2.170 | 1 | 0.724 | 1.02 | 1.15 |
| Ti3–Cl15 | 2.170 | 1 | 0.725 | 1.02 | 1.15 |
| Ti6–Cl33 | 2.170 | 1 | 0.725 | 1.02 | 1.15 |
| Ti5–Cl32 | 2.172 | 1 | 0.719 | 1.02 | 1.15 |
| Ti4–Cl20 | 2.179 | 1 | 0.706 | 1.00 | 1.18 |
| Ti1–Cl2 | 2.180 | 1 | 0.704 | 1.00 | 1.18 |
| Ti2–Cl13 | 2.183 | 1 | 0.702 | 1.00 | 1.18 |
| Ti5–Cl31 | 2.184 | 1 | 0.700 | 1.00 | 1.18 |
| Ti3–Cl6 | 2.209 | 1 | 0.656 | 1.02 | 1.19 |
| Ti6–Cl25 | 2.210 | 1 | 0.654 | 1.02 | 1.19 |
| Ti1–Br2 | 2.310 | 1 | 0.630 | 1.06 | 1.25 |
| Ti3–Br3 | 2.310 | 1 | 0.633 | 1.06 | 1.25 |
| Ti5–Br7 | 2.311 | 1 | 0.630 | 1.06 | 1.25 |
| Ti6–Br6 | 2.311 | 1 | 0.632 | 1.06 | 1.25 |
| Ti5–Br5 | 2.322 | 1 | 0.615 | 1.07 | 1.25 |
| Ti2–Br1 | 2.323 | 1 | 0.615 | 1.07 | 1.25 |
| Ti4–Br4 | 2.324 | 1 | 0.612 | 1.05 | 1.28 |
| Ti1–Br8 | 2.325 | 1 | 0.611 | 1.05 | 1.28 |
| Al2–Cl16 | 2.071 | 1 | 0.565 | 0.79 | 1.28 |
| Al5–Cl34 | 2.071 | 1 | 0.565 | 0.79 | 1.28 |
| Al6–Cl21 | 2.083 | 1 | 0.549 | 0.79 | 1.29 |
| Al3–Cl3 | 2.084 | 1 | 0.548 | 0.79 | 1.29 |
| Al1–Cl12 | 2.087 | 1 | 0.543 | 0.79 | 1.29 |
| Al4–Cl30 | 2.088 | 1 | 0.543 | 0.79 | 1.29 |
| Al5–Cl19 | 2.107 | 1 | 0.518 | 0.80 | 1.31 |
| Al2–Cl1 | 2.108 | 1 | 0.517 | 0.80 | 1.31 |
| Al3–Cl4 | 2.122 | 1 | 0.500 | 0.81 | 1.32 |
| Al1–Cl17 | 2.123 | 1 | 0.502 | 0.81 | 1.32 |
| Al4–Cl35 | 2.123 | 1 | 0.502 | 0.81 | 1.32 |
| Al6–Cl23 | 2.123 | 1 | 0.499 | 0.81 | 1.32 |
| Al1–Cl9 | 2.126 | 1 | 0.498 | 0.81 | 1.32 |
| Al4–Cl28 | 2.126 | 1 | 0.499 | 0.81 | 1.32 |
| Al3–Cl7 | 2.132 | 1 | 0.487 | 0.81 | 1.32 |
| Al6–Cl26 | 2.132 | 1 | 0.487 | 0.81 | 1.32 |
| Al2–Cl36 | 2.236 | 1 | 0.385 | 0.83 | 1.41 |
| Al5–Cl18 | 2.237 | 1 | 0.384 | 0.83 | 1.41 |
| Al2–Cl5 | 2.240 | 1 | 0.382 | 0.83 | 1.41 |
| Al5–Cl24 | 2.240 | 1 | 0.381 | 0.83 | 1.41 |
| Al1–Cl5 | 2.291 | 1 | 0.333 | 0.85 | 1.44 |
| Al4–Cl24 | 2.292 | 1 | 0.333 | 0.85 | 1.44 |
| Al3–Cl18 | 2.302 | 1 | 0.327 | 0.85 | 1.45 |
| Al6–Cl36 | 2.302 | 1 | 0.327 | 0.85 | 1.45 |
| Na2–Cl23 | 2.707 | 1 | 0.097 | 1.11 | 1.60 |
| Na1–Cl4 | 2.708 | 1 | 0.097 | 1.11 | 1.60 |
| Na1–Cl26 | 2.747 | 1 | 0.088 | 1.13 | 1.62 |
| Na2–Cl7 | 2.753 | 1 | 0.086 | 1.13 | 1.62 |
| Na2–Cl28 | 2.769 | 1 | 0.090 | 1.14 | 1.63 |
| Na1–Cl9 | 2.770 | 1 | 0.089 | 1.14 | 1.63 |
| Na1–Cl17 | 2.791 | 1 | 0.086 | 1.14 | 1.65 |
| Na2–Cl35 | 2.791 | 1 | 0.086 | 1.14 | 1.65 |
| Na1–Cl1 | 2.810 | 1 | 0.075 | 1.15 | 1.66 |
| Na2–Cl19 | 2.816 | 1 | 0.074 | 1.15 | 1.66 |
| Na2–Cl25 | 2.912 | 1 | 0.057 | 1.19 | 1.72 |
| Na1–Cl6 | 2.930 | 1 | 0.054 | 1.20 | 1.73 |
| Na2–Al4 | 3.379 | 1 | 0.052 | 1.28 | 2.09 |
| Na1–Al1 | 3.382 | 1 | 0.052 | 1.25 | 2.13 |

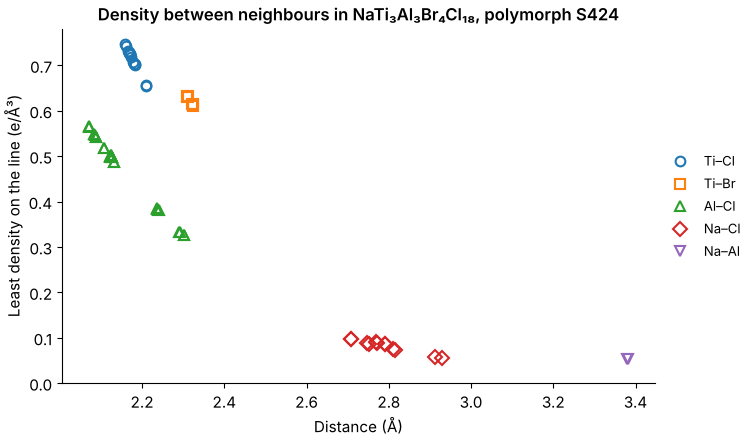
The least electron density on the straight line between each pair of neighbours, against their distance.

This is the density in e/Å³ along the densest contact of each pair of elements, against the share of the way from the first atom to the second.

| Share | Ti–Cl, 2.16 Å | Ti–Br, 2.31 Å | Al–Cl, 2.07 Å | Na–Cl, 2.71 Å | Na–Al, 3.38 Å |
| --- | --- | --- | --- | --- | --- |
| 0.15 | 11.2 | 10.3 | 17.3 | 7.32 | 3.32 |
| 0.20 | 7.88 | 7.01 | 6.03 | 2.53 | 0.881 |
| 0.25 | 4.79 | 3.9 | 2.12 | 0.88 | 0.252 |
| 0.30 | 2.6 | 2.01 | 0.914 | 0.326 | 0.0911 |
| 0.35 | 1.44 | 1.1 | 0.597 | 0.144 | 0.0547 |
| 0.40 | 0.923 | 0.731 | 0.576 | 0.0979 | 0.054 |
| 0.45 | 0.754 | 0.633 | 0.663 | 0.11 | 0.0644 |
| 0.50 | 0.778 | 0.673 | 0.81 | 0.162 | 0.0805 |
| 0.55 | 0.921 | 0.8 | 1.01 | 0.257 | 0.101 |
| 0.60 | 1.16 | 0.998 | 1.26 | 0.419 | 0.125 |
| 0.65 | 1.47 | 1.27 | 1.57 | 0.681 | 0.151 |
| 0.70 | 1.82 | 1.69 | 1.88 | 1.07 | 0.178 |
| 0.75 | 2.17 | 2.79 | 2.22 | 1.58 | 0.228 |
| 0.80 | 3.17 | 7.57 | 3.6 | 2.07 | 0.488 |
| 0.85 | 10.7 | 29.5 | 13 | 3.8 | 2.25 |

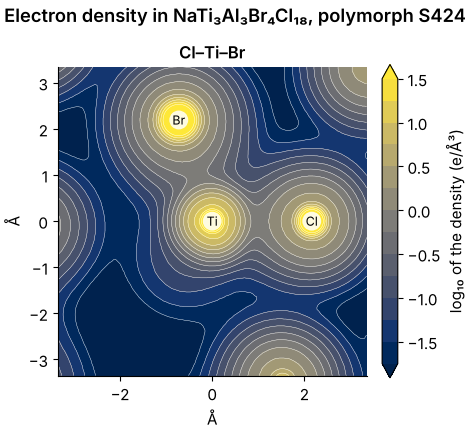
The density of all electrons in a plane through Cl–Ti–Br, with contours a quarter of a decade apart. Atoms within 0.35 Å of a plane are labelled.

The electron localisation function, ELF, is near 1 where electrons pair, 0.5 in a uniform gas, and near 0 between closed shells. It was found from the smooth valence orbitals on a grid of 60×80×90 points, so it is only qualitative near a nucleus, and means nothing inside the cores. These are its values along the same lines.

| Share | Ti–Cl | Ti–Br | Al–Cl | Na–Cl | Na–Al |
| --- | --- | --- | --- | --- | --- |
| 0.25 | 0.78 | 0.76 | 0.43 | 0.34 | 0.16 |
| 0.30 | 0.66 | 0.59 | 0.64 | 0.17 | 0.02 |
| 0.35 | 0.43 | 0.36 | 0.76 | 0.03 | 0.01 |
| 0.40 | 0.27 | 0.26 | 0.82 | 0.02 | 0.03 |
| 0.45 | 0.29 | 0.35 | 0.85 | 0.10 | 0.05 |
| 0.50 | 0.48 | 0.57 | 0.86 | 0.46 | 0.07 |
| 0.55 | 0.70 | 0.75 | 0.87 | 0.76 | 0.10 |
| 0.60 | 0.81 | 0.82 | 0.86 | 0.85 | 0.12 |
| 0.65 | 0.84 | 0.84 | 0.84 | 0.88 | 0.16 |
| 0.70 | 0.82 | 0.82 | 0.80 | 0.90 | 0.17 |
| 0.75 | 0.76 | 0.77 | 0.71 | 0.89 | 0.14 |

| Pair | Mean ELF where the density is least |
| --- | --- |
| Ti–Cl | 0.33 |
| Ti–Br | 0.38 |
| Al–Cl | 0.80 |
| Na–Cl | 0.02 |
| Na–Al | 0.02 |

Only the outer shell of Al counts in this ELF, which raises it beside that element even where a bond is ionic. A high value there doesn't show covalent bonding.

Its maxima above 0.6 that lie over 0.45 Å from every nucleus mark bonding pairs, lone pairs, or the closed outer shell of an anion or a cation. One this close to a heavy atom can lie inside its core. In a void with almost no density the function is unreliable. Those over 0.5 Å beyond the nearest atom's covalent radius aren't listed. This is the highest beside each site.

| Nearest site | ELF | Fractional position | Distance (Å) | Next nearest | Its distance (Å) |
| --- | --- | --- | --- | --- | --- |
| Cl5 | 0.92 | 0.183 0.825 0.022 | 0.78 | Al2 | 2.66 |
| Cl24 | 0.92 | 0.183 0.325 0.022 | 0.78 | Al5 | 2.67 |
| Cl36 | 0.92 | 0.133 0.125 0.956 | 0.78 | Al6 | 2.68 |
| Cl18 | 0.92 | 0.133 0.625 0.956 | 0.76 | Al3 | 2.67 |
| Cl26 | 0.91 | 0.500 0.088 0.067 | 0.79 | Al6 | 2.53 |
| Cl4 | 0.91 | 0.400 0.788 0.856 | 0.81 | Al3 | 2.56 |
| Cl23 | 0.91 | 0.383 0.288 0.867 | 0.75 | Al6 | 2.55 |
| Cl19 | 0.91 | 0.767 0.425 0.833 | 0.78 | Al5 | 2.50 |
| Cl1 | 0.91 | 0.767 0.925 0.833 | 0.79 | Al2 | 2.50 |
| Cl7 | 0.91 | 0.483 0.575 0.067 | 0.80 | Al3 | 2.58 |
| Cl28 | 0.91 | 0.800 0.188 0.089 | 0.78 | Al4 | 2.52 |
| Cl35 | 0.90 | 0.933 0.525 0.200 | 0.74 | Al4 | 2.53 |
| Cl9 | 0.90 | 0.800 0.688 0.089 | 0.78 | Al1 | 2.51 |
| Cl17 | 0.90 | 0.950 0.038 0.189 | 0.76 | Al1 | 2.59 |
| Cl16 | 0.90 | 0.067 0.850 0.733 | 0.78 | Al2 | 2.48 |
| Cl3 | 0.90 | 0.400 0.462 0.767 | 0.78 | Al3 | 2.49 |
| Cl34 | 0.90 | 0.067 0.350 0.733 | 0.76 | Al5 | 2.47 |
| Cl30 | 0.90 | 0.167 0.362 0.289 | 0.79 | Al4 | 2.50 |
| Cl21 | 0.90 | 0.383 0.950 0.767 | 0.81 | Al6 | 2.55 |
| Cl12 | 0.90 | 0.167 0.862 0.289 | 0.80 | Al1 | 2.50 |
| Br6 | 0.90 | 0.750 0.162 0.344 | 0.81 | Ti6 | 2.80 |
| Br3 | 0.90 | 0.750 0.662 0.344 | 0.81 | Ti3 | 2.78 |
| Br7 | 0.90 | 0.350 0.225 0.656 | 0.83 | Ti5 | 2.79 |
| Br1 | 0.90 | 0.500 0.488 0.556 | 0.83 | Ti2 | 2.81 |
| Br2 | 0.90 | 0.117 0.812 0.567 | 0.82 | Ti1 | 2.78 |
| Br5 | 0.90 | 0.500 0.988 0.556 | 0.81 | Ti5 | 2.78 |
| Br8 | 0.90 | 0.067 0.125 0.656 | 0.81 | Ti1 | 2.76 |
| Br4 | 0.90 | 0.067 0.625 0.656 | 0.85 | Ti4 | 2.81 |
| Cl6 | 0.90 | 0.433 0.875 0.178 | 0.77 | Ti3 | 2.62 |
| Cl25 | 0.90 | 0.433 0.375 0.178 | 0.78 | Ti6 | 2.61 |
| Cl10 | 0.90 | 0.383 0.738 0.689 | 0.79 | Ti2 | 2.65 |
| Cl27 | 0.90 | 0.383 0.312 0.411 | 0.79 | Ti6 | 2.66 |
| Cl31 | 0.90 | 0.700 0.138 0.822 | 0.77 | Ti5 | 2.67 |
| Cl13 | 0.90 | 0.700 0.638 0.822 | 0.76 | Ti2 | 2.65 |
| Cl15 | 0.90 | 0.233 0.588 0.222 | 0.78 | Ti3 | 2.66 |
| Cl22 | 0.90 | 0.100 0.300 0.544 | 0.77 | Ti4 | 2.71 |
| Cl8 | 0.90 | 0.483 0.762 0.456 | 0.78 | Ti3 | 2.68 |
| Cl33 | 0.90 | 0.317 0.038 0.189 | 0.77 | Ti6 | 2.66 |
| Cl11 | 0.90 | 0.233 0.562 0.400 | 0.77 | Ti4 | 2.67 |
| Cl29 | 0.90 | 0.250 0.100 0.433 | 0.78 | Ti1 | 2.71 |
| Cl14 | 0.90 | 0.833 0.775 0.567 | 0.76 | Ti2 | 2.66 |
| Cl2 | 0.90 | 0.767 0.888 0.400 | 0.77 | Ti1 | 2.68 |
| Cl20 | 0.90 | 0.767 0.388 0.400 | 0.78 | Ti4 | 2.66 |
| Cl32 | 0.89 | 0.850 0.275 0.578 | 0.81 | Ti5 | 2.67 |
| Ti3 | 0.86 | 0.483 0.688 0.289 | 0.52 | Cl15 | 2.03 |
| Ti1 | 0.86 | 0.083 0.000 0.511 | 0.52 | Cl29 | 2.02 |
| Ti6 | 0.86 | 0.483 0.200 0.233 | 0.53 | Cl33 | 2.01 |
| Ti4 | 0.86 | 0.033 0.462 0.456 | 0.51 | Cl20 | 2.02 |
| Ti2 | 0.86 | 0.600 0.662 0.667 | 0.53 | Cl13 | 1.99 |
| Ti5 | 0.86 | 0.600 0.188 0.611 | 0.52 | Cl32 | 2.11 |

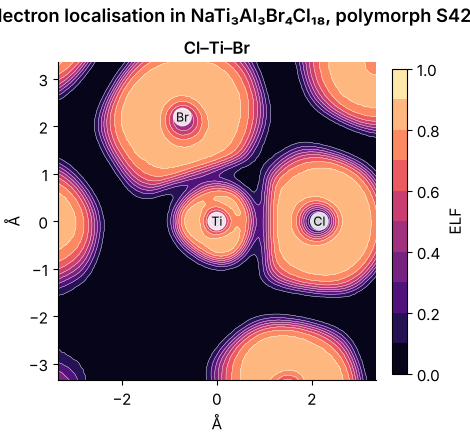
The electron localisation function of the valence electrons in a plane through Cl–Ti–Br. Atoms within 0.35 Å of a plane are labelled, and values inside their cores mean nothing. Any specks or ragged edges where the density is low are numerical noise.

VASP averages an electron's electrostatic energy in the smooth density over a small sphere round each nucleus. Between atoms of one element, a lower energy tends to bind the core electrons more tightly. It isn't a core level, which also feels exchange and correlation, and the true shape of the atom's own shells inside its sphere. So calculated core levels can split by more or less. These are VASP's values in eV, with the atoms in order of atomic number.

```
 average (electrostatic) potential at core
       1 -52.6126       2 -52.6235       3 -82.6973       4 -83.1330       5 -82.7809
       6 -82.7032       7 -83.1421       8 -82.7678       9-152.7624      10-152.6901
      11-152.1612      12-152.5566      13-153.8592      14-153.0854      15-152.6767
      16-152.9660      17-152.5455      18-152.6495      19-152.7079      20-152.2535
      21-152.6600      22-152.6768      23-152.9479      24-152.2811      25-152.5304
      26-153.8433      27-152.7613      28-152.7374      29-152.1362      30-152.6913
      31-152.5586      32-153.8658      33-153.0827      34-152.6696      35-152.9547
      36-152.5463      37-152.6548      38-152.2594      39-152.6173      40-152.6376
      41-152.9345      42-152.2910      43-152.5380      44-153.8344      45-109.4716
      46-109.5456      47-109.8837      48-109.5809      49-109.4475      50-109.8728
      51 -69.0559      52 -69.0505      53 -69.3739      54 -69.1255      55 -69.0188
      56 -69.3600      57 -69.0181      58 -69.0832
```

| Site | Energy at the core (eV) | Below the element's mean (eV) | Madelung potential of the Bader charges (V) | Of the nominal charges (V) |
| --- | --- | --- | --- | --- |
| Na1 | -52.613 | -0.01 | -7.14 | -8.93 |
| Na2 | -52.623 | +0.01 | -7.16 | -8.99 |
| Ti1 | -109.472 | -0.16 | -14.77 | -29.65 |
| Ti2 | -109.546 | -0.09 | -14.91 | -29.51 |
| Ti3 | -109.884 | +0.25 | -14.89 | -29.45 |
| Ti4 | -109.581 | -0.05 | -15.32 | -30.20 |
| Ti5 | -109.448 | -0.19 | -14.38 | -28.94 |
| Ti6 | -109.873 | +0.24 | -14.90 | -29.39 |
| Al1 | -82.697 | -0.17 | -18.09 | -23.11 |
| Al2 | -83.133 | +0.26 | -17.52 | -22.48 |
| Al3 | -82.781 | -0.09 | -18.56 | -23.63 |
| Al4 | -82.703 | -0.17 | -18.10 | -23.14 |
| Al5 | -83.142 | +0.27 | -17.54 | -22.52 |
| Al6 | -82.768 | -0.10 | -18.54 | -23.57 |
| Br1 | -69.056 | -0.08 | +4.07 | +9.67 |
| Br2 | -69.050 | -0.09 | +3.06 | +8.33 |
| Br3 | -69.374 | +0.24 | +4.21 | +10.10 |
| Br4 | -69.126 | -0.01 | +4.48 | +10.17 |
| Br5 | -69.019 | -0.12 | +4.09 | +9.93 |
| Br6 | -69.360 | +0.22 | +4.17 | +10.18 |
| Br7 | -69.018 | -0.12 | +3.41 | +8.92 |
| Br8 | -69.083 | -0.05 | +4.50 | +10.43 |
| Cl1 | -152.762 | 0.00 | +9.79 | +11.76 |
| Cl2 | -152.690 | -0.08 | +5.60 | +11.74 |
| Cl3 | -152.161 | -0.61 | +8.45 | +10.30 |
| Cl4 | -152.557 | -0.21 | +9.02 | +10.69 |
| Cl5 | -153.859 | +1.09 | +12.12 | +14.52 |
| Cl6 | -153.085 | +0.32 | +6.34 | +12.08 |
| Cl7 | -152.677 | -0.09 | +9.21 | +10.98 |
| Cl8 | -152.966 | +0.20 | +4.64 | +10.57 |
| Cl9 | -152.546 | -0.22 | +9.60 | +11.28 |
| Cl10 | -152.649 | -0.12 | +4.43 | +10.02 |
| Cl11 | -152.708 | -0.06 | +4.68 | +10.40 |
| Cl12 | -152.254 | -0.51 | +8.44 | +10.53 |
| Cl13 | -152.660 | -0.11 | +6.07 | +12.12 |
| Cl14 | -152.677 | -0.09 | +5.63 | +11.95 |
| Cl15 | -152.948 | +0.18 | +5.50 | +11.70 |
| Cl16 | -152.281 | -0.49 | +8.39 | +9.94 |
| Cl17 | -152.530 | -0.24 | +9.18 | +10.70 |
| Cl18 | -153.843 | +1.08 | +11.89 | +14.16 |
| Cl19 | -152.761 | -0.01 | +9.79 | +11.73 |
| Cl20 | -152.737 | -0.03 | +5.62 | +11.60 |
| Cl21 | -152.136 | -0.63 | +8.43 | +10.34 |
| Cl22 | -152.691 | -0.08 | +4.08 | +9.55 |
| Cl23 | -152.559 | -0.21 | +9.04 | +10.68 |
| Cl24 | -153.866 | +1.10 | +12.08 | +14.46 |
| Cl25 | -153.083 | +0.32 | +6.35 | +12.07 |
| Cl26 | -152.670 | -0.10 | +9.22 | +11.07 |
| Cl27 | -152.955 | +0.19 | +4.64 | +10.66 |
| Cl28 | -152.546 | -0.22 | +9.59 | +11.30 |
| Cl29 | -152.655 | -0.11 | +4.66 | +10.65 |
| Cl30 | -152.259 | -0.51 | +8.38 | +10.52 |
| Cl31 | -152.617 | -0.15 | +6.04 | +12.27 |
| Cl32 | -152.638 | -0.13 | +5.64 | +12.15 |
| Cl33 | -152.935 | +0.17 | +5.49 | +11.78 |
| Cl34 | -152.291 | -0.48 | +8.34 | +9.93 |
| Cl35 | -152.538 | -0.23 | +9.19 | +10.64 |
| Cl36 | -153.834 | +1.07 | +11.89 | +14.21 |

The Madelung potentials are Ewald sums over point charges at the other nuclei. A higher one binds electrons more tightly, but it leaves out the atom's own charge and the shapes of its neighbours, so it need not follow small shifts. Their energy, E = ½ Σ qV, is -5.68 eV per atom with the Bader charges and -14.06 with the nominal ones.

## Thermal expansion and heat capacity of polymorph S424

The phonons here are calculated in the learned interatomic potential that was used for the structure search.

### Polymorph S424

The structure (P1, 58 atoms) was taken from DFT and relaxed again in the learned potential, since phonons need a structure at rest in the forces that are used. Its volume went from 29.740 to 29.842 Å³ per atom, a change of 0.3%, and the furthest that an atom moved within the cell was 0.051 Å. The conventional cell is then a = 9.549, b = 13.129 and c = 14.340 Å, with α = 96.9°, β = 101.0° and γ = 97.4°.

The force constants come from moving each of the 58 atoms of the primitive cell by ±0.02 Å along three axes, in a supercell of 1392 atoms whose shortest repeat is 36.1 Å. On a mesh of 8×6×6 wave vectors, which avoids Γ, the frequencies reach 18.25 THz and average 5.65 THz. As interpolated, the lowest is imaginary, at 0.06i THz, and the 0.02% of the modes that are imaginary or under 0.1 THz are left out of every sum.

The softest interpolated modes were calculated again in supercells that hold their wave vectors, which are given in the conventional cell's reciprocal axes.

| q | Atoms in the supercell | Lowest mode as interpolated (THz) | Calculated directly (THz) |
| --- | --- | --- | --- |
| (0, 0, 1/6) | 348 | 0.07i | 0.14 |

The harmonic modes give the following.

| T (K) | Heat capacity at a fixed cell (J/(K mol of atoms)) | Vibrational entropy (J/(K mol of atoms)) |
| --- | --- | --- |
| 50 | 10.83 | 9.47 |
| 100 | 15.92 | 18.79 |
| 150 | 18.63 | 25.80 |
| 200 | 20.43 | 31.42 |
| 250 | 21.63 | 36.12 |
| 300 | 22.44 | 40.14 |
| 350 | 23.00 | 43.64 |
| 400 | 23.40 | 46.74 |
| 450 | 23.69 | 49.52 |
| 500 | 23.91 | 52.02 |
| 600 | 24.21 | 56.41 |
| 700 | 24.39 | 60.16 |
| 800 | 24.52 | 63.42 |
| 900 | 24.60 | 66.32 |
| 1000 | 24.66 | 68.91 |

As a test, six supercells were drawn from the harmonic phonons' own distribution of displacements, with zero-point motion. This is the rms force that the harmonic constants miss in them, as a share of the whole, at the first of 100, 300 and 600 K where it passes 40%. The test's supercell is smaller than the phonons', and has harmonic constants of its own. A large share need not shift an element's mean frequency much.

| T (K) | All atoms of S424 | Na | Al | Cl | Ti | Br |
| --- | --- | --- | --- | --- | --- | --- |
| 300 | 54% | 57% | 34% | 61% | 43% | 68% |

Polymorph S424's thermal expansion couldn't be calculated. To first order, warming to 300 K would strain it by 1.9% in the mean and 2.8% along one direction, and that theory is used only up to 1.7% and 3%. On the 8×6×6 mesh that gives the expansion, which can miss softer modes between its points, its lowest interpolated branch reaches 0.06i THz, and so soft a branch can make the strains from warming far too large. With the force constants interpolated between the supercell's own wave vectors, S424 has imaginary modes down to 0.07i THz, which are left out of any sum that meets them. At q = (0, 0, 1/6) in the conventional cell's reciprocal axes, interpolation gives 0.07i THz, and a supercell that holds that wave vector gives 0.14 THz. So that mode is an artefact of the interpolation. In S424 54% of the rms force at 300 K isn't harmonic, so its values at that temperature and above are rough. No separate long-range electric term is added to the phonons, so the splitting of longitudinal from transverse optical modes is missing at Γ and rough near it. Values above room temperature assume that the phase survives.

## Inelastic neutron scattering of polymorph S424

The phonons here are calculated in the learned interatomic potential that was used for the structure search.

A neutron that creates a phonon loses that phonon's energy, so the scattering at each momentum transfer Q maps the spectrum. For one mode of angular frequency ω and eigenvector e, the strength is |Σ b·exp(−Q·U·Q/2)·(Q·e)/√m|²·(n + 1)·ħ/(2ω). Σ runs over the primitive cell's N atoms, b is the natural element's coherent scattering length in pymatgen's table, U the atom's mean square displacement, m its mass and n the mode's occupation. The dynamical matrix is taken at Q with the atoms' positions in its phases, so e already holds the phase factor through which the atoms interfere. S(Q, E) is the sum of the strengths in an energy bin, averaged over the directions of Q, and divided by N and by the bin's width. Modes under 0.1 THz are left out.

### Polymorph S424

The phonons are the learned potential's, from a supercell of 1392 atoms. In each of 40 shells of Q, 0.25 1/Å thick, 100 vectors were drawn at random. The table gives S(Q, E) in thousandths of fm² per meV and atom, averaged over ranges of Q in 1/Å. Empty rows are skipped. Below the optical modes the scattering comes from few of the vectors, and is the least sure. Warming fills the low modes, but its thermal factor also weakens every one-phonon line, so the warm spectrum can lie under the cold one at high energies.

| Energy (meV) | 20 K, Q 0 to 2 | 20 K, Q 2 to 4 | 20 K, Q 4 to 6 | 20 K, Q 6 to 8 | 20 K, Q 8 to 10 | 300 K, Q 2 to 10 |
| --- | --- | --- | --- | --- | --- | --- |
| 0.0 to 2.0 | 33.8 | 341.9 | 708.2 | 1147.3 | 1345.9 | 932.9 |
| 2.0 to 3.9 | 62.6 | 551.7 | 1218.0 | 1931.2 | 2362.0 | 1138.5 |
| 3.9 to 5.9 | 44.9 | 360.6 | 825.6 | 1313.0 | 1673.8 | 608.7 |
| 5.9 to 7.8 | 23.6 | 192.9 | 435.3 | 706.3 | 885.4 | 284.1 |
| 7.8 to 9.8 | 18.0 | 127.4 | 319.4 | 500.4 | 633.1 | 166.2 |
| 9.8 to 11.8 | 10.8 | 72.1 | 177.4 | 293.1 | 381.7 | 83.7 |
| 11.8 to 13.7 | 19.4 | 125.2 | 291.9 | 458.4 | 548.9 | 99.7 |
| 13.7 to 15.7 | 18.3 | 98.8 | 245.7 | 390.0 | 504.0 | 77.7 |
| 15.7 to 17.7 | 14.3 | 74.4 | 190.2 | 299.6 | 390.6 | 58.8 |
| 17.7 to 19.6 | 3.4 | 22.9 | 53.1 | 90.6 | 116.9 | 18.7 |
| 19.6 to 21.6 | 4.2 | 31.9 | 71.4 | 125.9 | 162.7 | 24.3 |
| 21.6 to 23.5 | 2.9 | 19.3 | 44.6 | 75.3 | 96.9 | 14.8 |
| 23.5 to 25.5 | 2.3 | 17.3 | 39.4 | 66.3 | 92.5 | 13.8 |
| 25.5 to 27.5 | 1.1 | 5.4 | 13.0 | 23.5 | 34.9 | 4.5 |
| 35.3 to 37.3 | 0.7 | 3.3 | 9.0 | 14.4 | 20.0 | 1.9 |
| 37.3 to 39.2 | 1.1 | 6.1 | 14.4 | 24.8 | 31.2 | 4.4 |
| 39.2 to 41.2 | 2.6 | 12.0 | 31.1 | 53.2 | 73.1 | 7.4 |
| 41.2 to 43.2 | 1.2 | 5.0 | 14.3 | 24.6 | 32.9 | 4.1 |
| 43.2 to 45.1 | 0.0 | 0.2 | 0.3 | 1.1 | 1.2 | 0.1 |
| 45.1 to 47.1 | 0.8 | 3.7 | 10.2 | 16.3 | 22.8 | 2.6 |
| 47.1 to 49.0 | 0.0 | 0.3 | 0.8 | 1.1 | 2.0 | 0.2 |
| 49.0 to 51.0 | 0.8 | 4.2 | 10.8 | 17.8 | 23.6 | 2.5 |
| 51.0 to 53.0 | 0.3 | 1.2 | 3.5 | 5.7 | 8.2 | 0.9 |
| 53.0 to 54.9 | 0.6 | 3.8 | 9.4 | 15.5 | 21.5 | 2.0 |
| 54.9 to 56.9 | 0.4 | 2.8 | 5.6 | 10.0 | 14.2 | 1.1 |
| 56.9 to 58.9 | 0.3 | 2.6 | 5.4 | 9.7 | 13.8 | 1.1 |
| 58.9 to 60.8 | 0.4 | 4.3 | 9.3 | 15.9 | 20.5 | 1.8 |
| 60.8 to 62.8 | 0.9 | 7.6 | 16.9 | 28.6 | 39.8 | 3.7 |
| 62.8 to 64.7 | 0.3 | 2.7 | 5.8 | 10.0 | 13.6 | 1.2 |
| 64.7 to 66.7 | 0.6 | 2.7 | 8.5 | 11.3 | 16.5 | 1.6 |
| 66.7 to 68.7 | 0.2 | 0.7 | 2.1 | 3.5 | 4.5 | 0.4 |
| 70.6 to 72.6 | 0.6 | 2.3 | 7.5 | 10.7 | 14.8 | 1.5 |
| 72.6 to 74.6 | 0.2 | 0.6 | 2.0 | 2.8 | 4.3 | 0.4 |
| 74.6 to 76.5 | 0.3 | 1.5 | 4.5 | 6.6 | 8.7 | 1.0 |

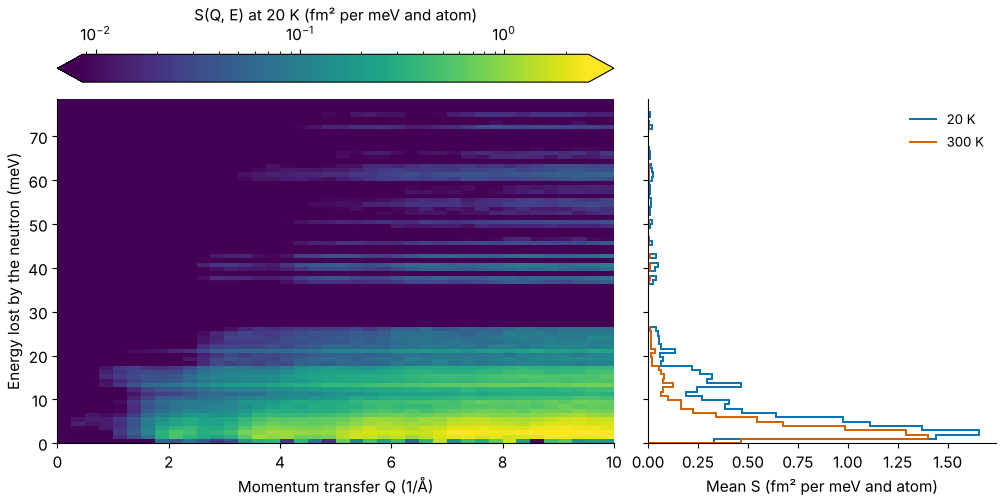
The coherent one-phonon scattering by a powder of S424 at 20 K (left, on a logarithmic scale), and its mean over Q from 2 to 10 1/Å at two temperatures (right). The speckle comes from sampling 100 vectors in each shell of Q.

These are the peaks of the mean spectrum at 20 K. A peak is a bin, 0.98 meV wide, that stands over three combined standard errors above the dip between it and any higher one. The search starts after the first bin that lies wholly above 0.1 THz, and at most the ten highest are listed.

| Energy (meV) | THz | S (fm² per meV and atom) | Standard error of S over ten batches of directions |
| --- | --- | --- | --- |
| 2.5 | 0.59 | 1.6585 | ±0.0151 |
| 13.2 | 3.20 | 0.4658 | ±0.0035 |
| 15.2 | 3.68 | 0.3225 | ±0.0033 |
| 19.1 | 4.63 | 0.0746 | ±0.0014 |
| 21.1 | 5.10 | 0.1350 | ±0.0014 |
| 37.8 | 9.13 | 0.0383 | ±0.0012 |
| 40.7 | 9.84 | 0.0492 | ±0.0004 |
| 42.7 | 10.32 | 0.0384 | ±0.0006 |
| 45.6 | 11.03 | 0.0201 | ±0.0004 |
| 61.3 | 14.82 | 0.0265 | ±0.0004 |

### Limits

As a test, six supercells were drawn from the harmonic phonons' own distribution of displacements, with zero-point motion. This is the rms force that the harmonic constants miss in them, as a share of the whole, at the first of 100, 300 and 600 K where it passes 40%. The test's supercell is smaller than the phonons', and has harmonic constants of its own. A large share need not shift an element's mean frequency much.

| T (K) | All atoms of S424 | Na | Al | Cl | Ti | Br |
| --- | --- | --- | --- | --- | --- | --- |
| 300 | 54% | 57% | 34% | 61% | 43% | 68% |

The bars cover the sampling alone. Incoherent scattering, absorption, scattering by several phonons and the modes' widths are left out, as is which Q and E an instrument can reach. With the force constants interpolated between the supercell's own wave vectors, S424 has imaginary modes down to 0.07i THz, which are left out of any sum that meets them. At q = (0, 0, 1/6) in the conventional cell's reciprocal axes, interpolation gives 0.07i THz, and a supercell that holds that wave vector gives 0.14 THz. So that mode is an artefact of the interpolation. In S424 54% of the rms force at 300 K isn't harmonic, so its values at that temperature and above are rough. No separate long-range electric term is added to the phonons, so the splitting of longitudinal from transverse optical modes is missing at Γ and rough near it.

## Powder patterns and thermal motion of polymorph S424

DFT here is VASP in r²SCAN+rVV10.

The phonons here are calculated in the learned interatomic potential that was used for the structure search.

A powder pattern is how a laboratory would recognise the phase. The lines' places follow from the cell by Bragg's law, λ = 2d sin θ, and their strengths from the structure factor F = Σ f·exp(−2π² g·U·g)·exp(2πi g·r), summed over the atoms. Here g is the reciprocal vector of length 1/d, r an atom's place, U its tensor of mean square displacements, and f its scattering strength. For X-rays f starts at the atomic number and falls with sin θ/λ, and for neutrons it's a fixed length, which doesn't grow with the atomic number. Both come from standard tables for neutral, natural atoms. The wavelength is set to λ = 1.5406 Å (copper Kα₁) throughout.

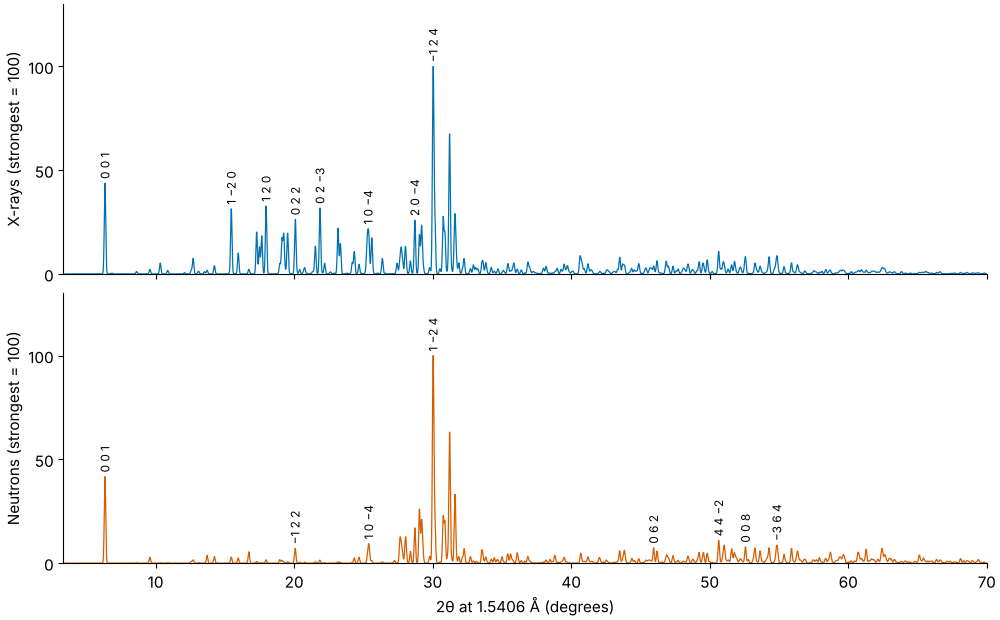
The calculated powder pattern of S424, for X-rays (top) and neutrons (bottom). Lines are given a full width of 0.12°, and some strong peaks are labelled, in the conventional cell of S424, by the reflection that adds the most at their top.

### Polymorph S424

DFT's static cell, in P1, has a = 9.505, b = 13.157 and c = 14.330 Å, with α = 96.8°, β = 101.0° and γ = 97.5°. No thermal expansion could be calculated for it, so that cell is used, and a warm sample's lines would shift.

#### Thermal motion

An atom of mass m has U = Σ E·e·e*/(m·ω²), averaged over the mesh's wave vectors and summed over the branches, where E is a mode's energy with its zero-point part and e the atom's part of its eigenvector. These come from the learned potential's harmonic phonons, on a mesh of 8×6×6. A finite mesh misses a little of the longest waves' motion. At 300 K the distinct sites have the following, in Å², with B = 8π²U for the mean.

| Element and Wyckoff letter | x | y | z | Least U | Middle | Greatest | Mean U | B |
| --- | --- | --- | --- | --- | --- | --- | --- | --- |
| Na a | 0.6523 | 0.8883 | 0.0272 | 0.0363 | 0.0699 | 0.0772 | 0.0611 | 4.83 |
| Na a | 0.6520 | 0.3877 | 0.0270 | 0.0362 | 0.0679 | 0.0791 | 0.0611 | 4.82 |
| Al a | 0.9855 | 0.8493 | 0.1353 | 0.0334 | 0.0411 | 0.0621 | 0.0455 | 3.60 |
| Al a | 0.0305 | 0.9207 | 0.8938 | 0.0307 | 0.0365 | 0.0456 | 0.0376 | 2.97 |
| Al a | 0.3768 | 0.6019 | 0.8938 | 0.0326 | 0.0395 | 0.0559 | 0.0427 | 3.37 |
| Al a | 0.9857 | 0.3499 | 0.1348 | 0.0344 | 0.0427 | 0.0578 | 0.0450 | 3.55 |
| Al a | 0.0309 | 0.4215 | 0.8933 | 0.0307 | 0.0381 | 0.0451 | 0.0380 | 3.00 |
| Al a | 0.3788 | 0.0995 | 0.8961 | 0.0325 | 0.0400 | 0.0495 | 0.0406 | 3.21 |
| Cl a | 0.8108 | 0.9354 | 0.8870 | 0.0325 | 0.0471 | 0.0887 | 0.0561 | 4.43 |
| Cl a | 0.8212 | 0.9338 | 0.3937 | 0.0445 | 0.0705 | 0.0944 | 0.0698 | 5.51 |
| Cl a | 0.3805 | 0.5176 | 0.7618 | 0.0408 | 0.0492 | 0.1413 | 0.0771 | 6.09 |
| Cl a | 0.4234 | 0.7657 | 0.9058 | 0.0341 | 0.0533 | 0.0673 | 0.0515 | 4.07 |
| Cl a | 0.1364 | 0.8687 | 0.0295 | 0.0330 | 0.0394 | 0.0800 | 0.0508 | 4.01 |
| Cl a | 0.4939 | 0.8411 | 0.1772 | 0.0403 | 0.0668 | 0.1566 | 0.0879 | 6.94 |
| Cl a | 0.4897 | 0.5461 | 0.0158 | 0.0430 | 0.0726 | 0.0853 | 0.0670 | 5.29 |
| Cl a | 0.4520 | 0.7813 | 0.4075 | 0.0375 | 0.0624 | 0.0695 | 0.0565 | 4.46 |
| Cl a | 0.8151 | 0.7309 | 0.0581 | 0.0391 | 0.0613 | 0.1064 | 0.0690 | 5.44 |
| Cl a | 0.4405 | 0.7613 | 0.6605 | 0.0435 | 0.0608 | 0.1512 | 0.0851 | 6.72 |
| Cl a | 0.1699 | 0.5799 | 0.4211 | 0.0438 | 0.1022 | 0.2040 | 0.1167 | 9.21 |
| Cl a | 0.1171 | 0.8118 | 0.2564 | 0.0332 | 0.0734 | 0.1724 | 0.0930 | 7.34 |
| Cl a | 0.7419 | 0.6619 | 0.7884 | 0.0399 | 0.0589 | 0.1021 | 0.0670 | 5.29 |
| Cl a | 0.7737 | 0.7923 | 0.5901 | 0.0452 | 0.0621 | 0.1971 | 0.1015 | 8.01 |
| Cl a | 0.3073 | 0.5914 | 0.2061 | 0.0426 | 0.0794 | 0.2797 | 0.1339 | 10.57 |
| Cl a | 0.0848 | 0.8292 | 0.7823 | 0.0394 | 0.0513 | 0.0703 | 0.0537 | 4.24 |
| Cl a | 0.9043 | 0.9916 | 0.1541 | 0.0424 | 0.0590 | 0.1014 | 0.0676 | 5.34 |
| Cl a | 0.1405 | 0.5861 | 0.9132 | 0.0342 | 0.0405 | 0.0817 | 0.0521 | 4.12 |
| Cl a | 0.8108 | 0.4348 | 0.8865 | 0.0326 | 0.0479 | 0.0883 | 0.0563 | 4.44 |
| Cl a | 0.8207 | 0.4335 | 0.3911 | 0.0472 | 0.0742 | 0.0967 | 0.0727 | 5.74 |
| Cl a | 0.3855 | 0.0121 | 0.7663 | 0.0401 | 0.0476 | 0.1185 | 0.0687 | 5.42 |
| Cl a | 0.1290 | 0.3455 | 0.5207 | 0.0412 | 0.0862 | 0.1392 | 0.0889 | 7.02 |
| Cl a | 0.4238 | 0.2633 | 0.9067 | 0.0345 | 0.0525 | 0.0647 | 0.0506 | 3.99 |
| Cl a | 0.1364 | 0.3686 | 0.0287 | 0.0333 | 0.0420 | 0.0792 | 0.0515 | 4.06 |
| Cl a | 0.4934 | 0.3406 | 0.1755 | 0.0393 | 0.0669 | 0.1536 | 0.0866 | 6.84 |
| Cl a | 0.4906 | 0.0466 | 0.0202 | 0.0422 | 0.0717 | 0.0733 | 0.0624 | 4.93 |
| Cl a | 0.4506 | 0.2849 | 0.4060 | 0.0366 | 0.0648 | 0.0728 | 0.0581 | 4.59 |
| Cl a | 0.8157 | 0.2309 | 0.0583 | 0.0386 | 0.0605 | 0.1055 | 0.0682 | 5.38 |
| Cl a | 0.1658 | 0.0864 | 0.4211 | 0.0421 | 0.1074 | 0.1630 | 0.1042 | 8.23 |
| Cl a | 0.1167 | 0.3134 | 0.2566 | 0.0350 | 0.0753 | 0.1566 | 0.0890 | 7.02 |
| Cl a | 0.7414 | 0.1624 | 0.7870 | 0.0397 | 0.0598 | 0.0990 | 0.0662 | 5.22 |
| Cl a | 0.7739 | 0.2908 | 0.5869 | 0.0443 | 0.0626 | 0.1932 | 0.1000 | 7.90 |
| Cl a | 0.3045 | 0.0925 | 0.2070 | 0.0424 | 0.0739 | 0.2734 | 0.1299 | 10.25 |
| Cl a | 0.0866 | 0.3314 | 0.7814 | 0.0398 | 0.0529 | 0.0712 | 0.0546 | 4.31 |
| Cl a | 0.9045 | 0.4922 | 0.1526 | 0.0414 | 0.0605 | 0.0983 | 0.0667 | 5.27 |
| Cl a | 0.1414 | 0.0849 | 0.9132 | 0.0349 | 0.0417 | 0.0786 | 0.0517 | 4.08 |
| Ti a | 0.0324 | 0.9852 | 0.4899 | 0.0420 | 0.0445 | 0.0477 | 0.0448 | 3.53 |
| Ti a | 0.6282 | 0.6874 | 0.6478 | 0.0411 | 0.0431 | 0.0523 | 0.0455 | 3.59 |
| Ti a | 0.4837 | 0.7174 | 0.2685 | 0.0390 | 0.0465 | 0.0622 | 0.0492 | 3.89 |
| Ti a | 0.0316 | 0.4805 | 0.4884 | 0.0430 | 0.0460 | 0.0548 | 0.0479 | 3.78 |
| Ti a | 0.6290 | 0.1859 | 0.6453 | 0.0407 | 0.0439 | 0.0506 | 0.0451 | 3.56 |
| Ti a | 0.4821 | 0.2180 | 0.2680 | 0.0393 | 0.0464 | 0.0607 | 0.0488 | 3.85 |
| Br a | 0.5586 | 0.5329 | 0.5421 | 0.0443 | 0.1065 | 0.1415 | 0.0974 | 7.69 |
| Br a | 0.1426 | 0.8439 | 0.5250 | 0.0401 | 0.0680 | 0.1239 | 0.0773 | 6.11 |
| Br a | 0.7002 | 0.6526 | 0.2905 | 0.0459 | 0.0993 | 0.1612 | 0.1021 | 8.06 |
| Br a | 0.0028 | 0.5730 | 0.6303 | 0.0474 | 0.0898 | 0.1150 | 0.0841 | 6.64 |
| Br a | 0.5582 | 0.0306 | 0.5410 | 0.0423 | 0.0922 | 0.1633 | 0.0992 | 7.84 |
| Br a | 0.6978 | 0.1521 | 0.2915 | 0.0478 | 0.0994 | 0.1493 | 0.0988 | 7.80 |
| Br a | 0.4272 | 0.2634 | 0.6570 | 0.0428 | 0.0537 | 0.1276 | 0.0747 | 5.90 |
| Br a | 0.0040 | 0.0758 | 0.6329 | 0.0429 | 0.0871 | 0.1157 | 0.0819 | 6.47 |

| T (K) | Mean U of Na | Mean U of Al | Mean U of Cl | Mean U of Ti | Mean U of Br |
| --- | --- | --- | --- | --- | --- |
| 0 | 0.0074 | 0.0040 | 0.0063 | 0.0034 | 0.0053 |
| 100 | 0.0218 | 0.0148 | 0.0257 | 0.0162 | 0.0302 |
| 200 | 0.0412 | 0.0281 | 0.0500 | 0.0315 | 0.0598 |
| 300 | 0.0611 | 0.0416 | 0.0745 | 0.0469 | 0.0895 |
| 400 | 0.0811 | 0.0552 | 0.0991 | 0.0623 | 0.1192 |
| 600 | 0.1213 | 0.0824 | 0.1485 | 0.0933 | 0.1787 |
| 900 | 0.1818 | 0.1235 | 0.2225 | 0.1399 | 0.2679 |

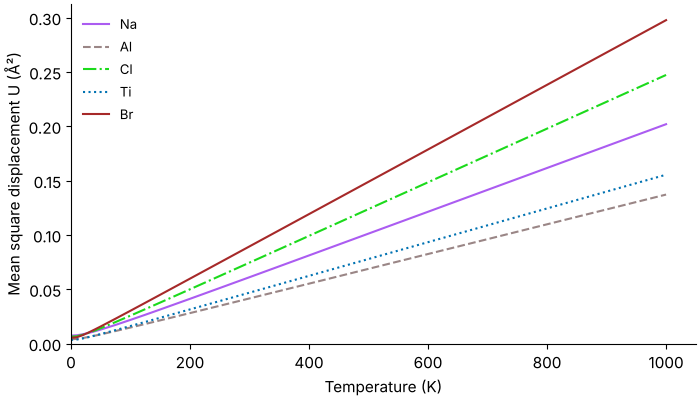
The harmonic mean square displacement along one direction in S424, averaged over directions and over each element's atoms. What remains at 0 K is zero-point motion.

#### The strongest X-ray line, worked through

For −1 2 4, d = 2.9710 Å, so 2θ = 30.05° and sin θ/λ = 0.1683 per Å. Each element's sum is over its atoms in the calculated cell of 58, and holds their phases and thermal factors.

| Element | f (electrons) | Sum, real part | Imaginary part |
| --- | --- | --- | --- |
| Na | 8.77 | 0.189 | 1.673 |
| Al | 9.70 | −2.900 | 4.022 |
| Cl | 12.99 | −6.837 | −23.134 |
| Ti | 17.04 | 2.320 | 0.710 |
| Br | 29.21 | −2.128 | −6.247 |

Adding f times each sum gives |F| = 439.4 electrons. The line's strength is |F|² times the number of equivalent reflections, 2, times the Lorentz and polarisation factor (1 + cos²2θ)/(sin²θ·cos θ) = 26.9. Neutrons have the same form without the factor 1 + cos²2θ.

#### Lines

From 2θ = 3.1° to 70°, 391 distinct reflections reach 1% of the strongest for X-rays or for neutrons. These are the 150 strongest. Reflections that overlap are listed apart.

| h k l | d (Å) | 2θ (°) | Equivalents | X-ray F (electrons) | X-ray strength (strongest = 100) | Neutron F (fm) | Neutron strength (strongest = 100) |
| --- | --- | --- | --- | --- | --- | --- | --- |
| 0 0 1 | 13.9127 | 6.35 | 2 | 82.3 | 84.5 | 56.0 | 73.4 |
| 1 0 0 | 9.2142 | 9.59 | 2 | 27.8 | 4.2 | 21.9 | 4.9 |
| 1 0 −1 | 8.5507 | 10.34 | 2 | 46.5 | 10.1 | 6.2 | 0.3 |
| 0 0 2 | 6.9564 | 12.72 | 2 | 67.3 | 14.0 | 21.4 | 2.7 |
| 0 2 0 | 6.4501 | 13.72 | 2 | 36.1 | 3.4 | 36.3 | 6.7 |
| 0 2 −1 | 6.2132 | 14.24 | 2 | 43.7 | 4.7 | 9.0 | 0.4 |
| 1 0 −2 | 6.2127 | 14.24 | 2 | 34.8 | 3.0 | 33.5 | 5.3 |
| 1 −2 0 | 5.7251 | 15.46 | 2 | 169.2 | 59.2 | 35.8 | 5.1 |
| 0 2 1 | 5.5469 | 15.96 | 2 | 99.6 | 19.2 | 34.3 | 4.4 |
| 1 −2 1 | 5.2967 | 16.72 | 2 | 41.1 | 3.0 | 43.2 | 6.4 |
| 0 2 −2 | 5.1229 | 17.30 | 2 | 154.0 | 39.0 | 21.1 | 1.4 |
| 1 0 2 | 5.0651 | 17.49 | 2 | 120.8 | 23.4 | 4.7 | 0.1 |
| 1 2 −1 | 5.0176 | 17.66 | 2 | 149.8 | 35.4 | 11.9 | 0.4 |
| 1 2 0 | 4.9315 | 17.97 | 2 | 204.0 | 63.3 | 30.7 | 2.8 |
| 2 0 −1 | 4.6755 | 18.97 | 2 | 84.2 | 9.6 | 33.0 | 2.9 |
| 0 0 3 | 4.6376 | 19.12 | 2 | 154.9 | 32.1 | 29.8 | 2.3 |
| 2 0 0 | 4.6071 | 19.25 | 2 | 165.6 | 36.2 | 19.9 | 1.0 |
| 1 0 −3 | 4.5420 | 19.53 | 2 | 162.7 | 33.9 | 20.3 | 1.0 |
| 1 2 −2 | 4.5336 | 19.56 | 2 | 59.4 | 4.5 | 9.4 | 0.2 |
| 1 −2 2 | 4.4232 | 20.06 | 2 | 80.0 | 7.8 | 44.2 | 4.7 |
| −1 2 2 | 4.4178 | 20.08 | 2 | 46.8 | 2.7 | 50.7 | 6.1 |
| 0 2 2 | 4.4152 | 20.10 | 2 | 185.3 | 41.4 | 29.6 | 2.1 |
| 1 2 1 | 4.3498 | 20.40 | 2 | 59.8 | 4.2 | 17.5 | 0.7 |
| 2 0 −2 | 4.2753 | 20.76 | 2 | 70.7 | 5.6 | 19.3 | 0.8 |
| 2 0 1 | 4.1234 | 21.53 | 2 | 153.1 | 24.5 | 23.2 | 1.1 |
| 2 −2 0 | 4.0643 | 21.85 | 2 | 78.3 | 6.2 | 31.8 | 2.1 |
| 0 2 −3 | 4.0610 | 21.87 | 2 | 233.9 | 55.4 | 16.2 | 0.5 |
| −2 2 1 | 4.0010 | 22.20 | 2 | 99.5 | 9.7 | 14.9 | 0.4 |
| 1 2 −3 | 3.8371 | 23.16 | 2 | 201.6 | 36.5 | 19.5 | 0.7 |
| 1 0 3 | 3.8327 | 23.19 | 2 | 86.6 | 6.7 | 17.7 | 0.6 |
| 2 −2 1 | 3.8085 | 23.34 | 2 | 178.1 | 28.0 | 21.1 | 0.8 |
| 2 0 −3 | 3.6759 | 24.19 | 2 | 112.7 | 10.4 | 17.2 | 0.5 |
| 1 2 2 | 3.6535 | 24.34 | 2 | 153.4 | 19.0 | 50.2 | 4.2 |
| 1 −2 3 | 3.6058 | 24.67 | 2 | 73.0 | 4.2 | 42.8 | 2.9 |
| 2 2 −1 | 3.6016 | 24.70 | 2 | 73.2 | 4.2 | 15.3 | 0.4 |
| 0 2 3 | 3.5261 | 25.24 | 2 | 128.7 | 12.4 | 7.2 | 0.1 |
| 2 0 2 | 3.5170 | 25.30 | 2 | 188.6 | 26.5 | 66.1 | 6.7 |
| 1 0 −4 | 3.5057 | 25.39 | 2 | 199.2 | 29.4 | 91.7 | 12.8 |
| 2 2 0 | 3.4973 | 25.45 | 2 | 71.0 | 3.7 | 52.6 | 4.2 |
| 2 2 −2 | 3.4761 | 25.61 | 2 | 213.6 | 33.2 | 27.1 | 1.1 |
| 2 −2 2 | 3.3772 | 26.37 | 2 | 144.5 | 14.3 | 28.0 | 1.1 |
| 0 4 −1 | 3.2493 | 27.43 | 2 | 124.3 | 9.7 | 7.0 | 0.1 |
| 0 4 0 | 3.2251 | 27.64 | 2 | 134.2 | 11.1 | 119.4 | 18.4 |
| 2 2 1 | 3.2148 | 27.73 | 2 | 181.7 | 20.3 | 101.3 | 13.2 |
| 1 −4 0 | 3.2056 | 27.81 | 2 | 92.3 | 5.2 | 52.4 | 3.5 |
| 1 2 −4 | 3.2023 | 27.84 | 2 | 92.7 | 5.2 | 56.1 | 4.0 |
| 2 2 −3 | 3.1821 | 28.02 | 2 | 173.0 | 18.0 | 100.7 | 12.8 |
| 1 −4 1 | 3.1758 | 28.07 | 2 | 138.3 | 11.5 | 103.1 | 13.4 |
| 3 0 −1 | 3.1409 | 28.39 | 2 | 142.7 | 11.9 | 89.7 | 9.9 |
| 0 4 −2 | 3.1066 | 28.71 | 2 | 144.3 | 11.9 | 58.3 | 4.1 |
| 2 0 −4 | 3.1063 | 28.72 | 2 | 257.7 | 37.9 | 146.2 | 25.7 |
| −1 4 1 | 3.0742 | 29.02 | 2 | 94.3 | 5.0 | 74.8 | 6.6 |
| 3 0 0 | 3.0714 | 29.05 | 2 | 238.9 | 31.8 | 183.4 | 39.6 |
| 3 0 −2 | 3.0562 | 29.20 | 2 | 273.8 | 41.3 | 162.7 | 30.8 |
| 1 0 4 | 3.0499 | 29.26 | 2 | 88.4 | 4.3 | 82.1 | 7.8 |
| 0 4 1 | 3.0442 | 29.31 | 2 | 102.3 | 5.7 | 60.3 | 4.2 |
| 1 −4 2 | 2.9972 | 29.79 | 2 | 102.4 | 5.5 | 71.4 | 5.7 |
| −3 2 1 | 2.9776 | 29.99 | 2 | 91.4 | 4.3 | 72.5 | 5.8 |
| 1 −2 4 | 2.9742 | 30.02 | 2 | 429.4 | 95.7 | 300.7 | 100.0 |
| −1 2 4 | 2.9710 | 30.05 | 2 | 439.4 | 100.0 | 265.0 | 77.5 |
| 1 4 −1 | 2.9639 | 30.13 | 2 | 136.3 | 9.6 | 97.5 | 10.4 |
| 3 −2 0 | 2.9601 | 30.17 | 2 | 274.4 | 38.7 | 156.2 | 26.7 |
| 2 −2 3 | 2.9267 | 30.52 | 2 | 95.1 | 4.5 | 29.3 | 0.9 |
| 1 4 0 | 2.9046 | 30.76 | 2 | 322.8 | 51.4 | 190.3 | 38.2 |
| 1 4 −2 | 2.8932 | 30.88 | 2 | 272.1 | 36.2 | 179.4 | 33.7 |
| 3 0 1 | 2.8751 | 31.08 | 2 | 71.2 | 2.4 | 75.3 | 5.9 |
| −3 2 2 | 2.8655 | 31.19 | 2 | 192.8 | 17.8 | 78.5 | 6.3 |
| 2 −4 0 | 2.8625 | 31.22 | 2 | 369.4 | 65.1 | 229.0 | 53.9 |
| 2 2 2 | 2.8619 | 31.23 | 2 | 325.9 | 50.7 | 225.4 | 52.2 |
| −1 4 2 | 2.8325 | 31.56 | 2 | 190.8 | 17.0 | 96.8 | 9.4 |
| 2 2 −4 | 2.8274 | 31.62 | 2 | 307.9 | 44.0 | 228.7 | 52.5 |
| 3 −2 1 | 2.8195 | 31.71 | 2 | 159.4 | 11.7 | 47.8 | 2.3 |
| 2 −4 1 | 2.8045 | 31.88 | 2 | 116.3 | 6.2 | 66.5 | 4.4 |
| 0 0 5 | 2.7825 | 32.14 | 2 | 87.0 | 3.4 | 68.9 | 4.6 |
| 0 4 2 | 2.7735 | 32.25 | 2 | 131.2 | 7.7 | 46.2 | 2.1 |
| −2 2 4 | 2.7708 | 32.28 | 2 | 127.6 | 7.2 | 104.0 | 10.4 |
| 1 4 −3 | 2.7173 | 32.94 | 2 | 141.1 | 8.5 | 44.7 | 1.9 |
| 0 2 −5 | 2.7047 | 33.09 | 2 | 113.1 | 5.4 | 22.0 | 0.4 |
| 3 2 −1 | 2.6917 | 33.26 | 2 | 101.6 | 4.3 | 2.7 | 0.0 |
| 3 2 −2 | 2.6686 | 33.55 | 2 | 146.9 | 8.8 | 106.9 | 10.3 |
| −3 2 3 | 2.6621 | 33.64 | 2 | 147.5 | 8.8 | 66.0 | 3.9 |
| 2 −4 2 | 2.6483 | 33.82 | 2 | 126.3 | 6.4 | 65.9 | 3.8 |
| −2 4 2 | 2.6460 | 33.85 | 2 | 104.7 | 4.4 | 42.2 | 1.6 |
| 3 2 0 | 2.6175 | 34.23 | 2 | 121.3 | 5.8 | 55.0 | 2.6 |
| 3 −2 2 | 2.6012 | 34.45 | 2 | 80.0 | 2.5 | 73.0 | 4.6 |
| 1 2 4 | 2.5816 | 34.72 | 2 | 106.3 | 4.3 | 43.4 | 1.6 |
| 0 4 −4 | 2.5614 | 35.00 | 2 | 44.3 | 0.7 | 80.1 | 5.3 |
| 2 0 4 | 2.5326 | 35.41 | 2 | 145.9 | 7.7 | 97.3 | 7.7 |
| 2 2 3 | 2.5177 | 35.63 | 2 | 88.9 | 2.8 | 94.0 | 7.1 |
| −1 2 5 | 2.5014 | 35.87 | 2 | 159.7 | 9.0 | 15.6 | 0.2 |
| 2 2 −5 | 2.4864 | 36.09 | 2 | 89.8 | 2.8 | 99.7 | 7.8 |
| 2 −4 3 | 2.4372 | 36.85 | 2 | 126.1 | 5.3 | 63.4 | 3.0 |
| −2 4 3 | 2.4345 | 36.89 | 2 | 138.8 | 6.4 | 63.5 | 3.0 |
| 0 2 5 | 2.4276 | 37.00 | 2 | 121.7 | 4.9 | 39.7 | 1.2 |
| 3 −4 1 | 2.3656 | 38.01 | 2 | 119.0 | 4.4 | 20.3 | 0.3 |
| 4 0 −1 | 2.3534 | 38.21 | 2 | 117.0 | 4.2 | 35.6 | 0.9 |
| 0 0 6 | 2.3188 | 38.80 | 2 | 27.9 | 0.2 | 84.1 | 4.9 |
| 1 2 −6 | 2.3081 | 38.99 | 2 | 130.1 | 5.0 | 5.9 | 0.0 |
| 0 2 −6 | 2.2928 | 39.26 | 2 | 118.8 | 4.1 | 37.1 | 0.9 |
| −4 2 2 | 2.2799 | 39.49 | 2 | 136.6 | 5.3 | 66.8 | 3.0 |
| 1 4 3 | 2.2668 | 39.73 | 2 | 144.2 | 5.9 | 18.4 | 0.2 |
| 1 2 5 | 2.2189 | 40.63 | 2 | 221.3 | 13.1 | 31.6 | 0.6 |
| 2 2 4 | 2.2154 | 40.69 | 2 | 157.2 | 6.6 | 112.3 | 8.0 |
| 2 −4 4 | 2.2116 | 40.77 | 2 | 173.7 | 8.0 | 32.2 | 0.7 |
| 2 2 −6 | 2.1887 | 41.21 | 2 | 164.0 | 7.0 | 84.5 | 4.4 |
| 0 2 6 | 2.0860 | 43.34 | 2 | 133.3 | 4.1 | 45.8 | 1.2 |
| 4 −2 2 | 2.0785 | 43.51 | 2 | 220.1 | 11.1 | 101.3 | 5.8 |
| 4 2 0 | 2.0685 | 43.73 | 2 | 141.1 | 4.5 | 45.1 | 1.1 |
| −4 2 4 | 2.0635 | 43.84 | 2 | 161.3 | 5.9 | 132.7 | 9.8 |
| 2 −6 2 | 2.0180 | 44.88 | 2 | 154.2 | 5.1 | 77.6 | 3.2 |
| 4 2 1 | 1.9794 | 45.81 | 2 | 143.1 | 4.2 | 44.6 | 1.0 |
| 0 6 2 | 1.9734 | 45.95 | 2 | 187.5 | 7.2 | 159.1 | 12.9 |
| 0 6 −4 | 1.9634 | 46.20 | 2 | 225.6 | 10.2 | 140.9 | 10.0 |
| 1 2 6 | 1.9371 | 46.86 | 2 | 193.5 | 7.3 | 72.2 | 2.6 |
| 4 −2 3 | 1.9350 | 46.92 | 2 | 107.3 | 2.2 | 96.8 | 4.6 |
| 1 −6 4 | 1.9305 | 47.03 | 2 | 152.6 | 4.5 | 79.2 | 3.1 |
| −4 2 5 | 1.9189 | 47.33 | 2 | 152.7 | 4.4 | 102.6 | 5.1 |
| 4 −4 2 | 1.9043 | 47.72 | 2 | 155.1 | 4.5 | 68.7 | 2.3 |
| −3 6 1 | 1.8903 | 48.09 | 2 | 157.9 | 4.6 | 37.6 | 0.7 |
| 2 6 −3 | 1.8491 | 49.24 | 2 | 204.5 | 7.3 | 66.5 | 2.0 |
| 0 6 3 | 1.8490 | 49.24 | 2 | 131.1 | 3.0 | 107.5 | 5.2 |
| 2 6 0 | 1.8403 | 49.49 | 2 | 162.7 | 4.5 | 53.8 | 1.3 |
| 0 6 −5 | 1.8380 | 49.55 | 2 | 134.2 | 3.1 | 96.7 | 4.2 |
| −4 4 4 | 1.8290 | 49.82 | 2 | 272.3 | 12.5 | 131.4 | 7.7 |
| 4 4 −2 | 1.8008 | 50.65 | 2 | 315.9 | 16.3 | 203.4 | 17.9 |
| 5 −2 1 | 1.7956 | 50.81 | 2 | 162.6 | 4.3 | 45.8 | 0.9 |
| 5 0 −4 | 1.7909 | 50.95 | 2 | 208.3 | 7.0 | 109.7 | 5.2 |
| 4 −2 4 | 1.7874 | 51.06 | 2 | 193.1 | 6.0 | 170.7 | 12.5 |
| −4 2 6 | 1.7716 | 51.55 | 2 | 166.2 | 4.3 | 113.8 | 5.4 |
| 1 2 −8 | 1.7699 | 51.60 | 2 | 182.2 | 5.2 | 140.6 | 8.3 |
| −1 6 4 | 1.7640 | 51.78 | 2 | 189.4 | 5.6 | 73.7 | 2.3 |
| 5 2 −2 | 1.7503 | 52.22 | 2 | 166.9 | 4.2 | 78.3 | 2.5 |
| 0 0 8 | 1.7391 | 52.58 | 2 | 294.3 | 13.0 | 170.6 | 11.9 |
| 0 6 4 | 1.7186 | 53.26 | 2 | 168.9 | 4.1 | 141.0 | 7.9 |
| 0 6 −6 | 1.7076 | 53.63 | 2 | 175.2 | 4.4 | 149.7 | 8.8 |
| 4 −4 4 | 1.6886 | 54.28 | 2 | 251.0 | 8.8 | 118.7 | 5.5 |
| 3 0 6 | 1.6884 | 54.29 | 2 | 192.2 | 5.1 | 129.4 | 6.5 |
| 3 −6 4 | 1.6740 | 54.80 | 2 | 244.0 | 8.1 | 148.7 | 8.4 |
| −3 6 4 | 1.6722 | 54.86 | 2 | 259.4 | 9.1 | 126.1 | 6.0 |
| 3 0 −8 | 1.6708 | 54.91 | 2 | 164.9 | 3.7 | 125.1 | 5.9 |
| 1 4 6 | 1.6582 | 55.36 | 2 | 225.8 | 6.8 | 140.3 | 7.4 |
| 1 4 −8 | 1.6434 | 55.90 | 2 | 227.3 | 6.7 | 143.8 | 7.6 |
| 1 −8 0 | 1.6327 | 56.30 | 2 | 181.4 | 4.2 | 115.6 | 4.9 |
| 5 2 2 | 1.5714 | 58.71 | 2 | 112.5 | 1.5 | 129.1 | 5.7 |
| 3 6 2 | 1.5247 | 60.69 | 2 | 111.6 | 1.3 | 143.7 | 6.7 |
| 5 −6 0 | 1.5228 | 60.77 | 2 | 150.6 | 2.4 | 125.9 | 5.1 |
| 3 6 −6 | 1.5112 | 61.29 | 2 | 110.5 | 1.3 | 153.2 | 7.5 |
| 2 −4 8 | 1.4871 | 62.39 | 2 | 176.4 | 3.2 | 158.8 | 7.9 |
| −2 4 8 | 1.4855 | 62.47 | 2 | 177.3 | 3.2 | 154.7 | 7.5 |
| 2 8 −2 | 1.4819 | 62.64 | 2 | 140.1 | 2.0 | 118.8 | 4.4 |

### Limits

As a test, six supercells were drawn from the harmonic phonons' own distribution of displacements, with zero-point motion. This is the rms force that the harmonic constants miss in them, as a share of the whole, at the first of 100, 300 and 600 K where it passes 40%. The test's supercell is smaller than the phonons', and has harmonic constants of its own. A large share need not shift an element's mean frequency much.

| T (K) | All atoms of S424 | Na | Al | Cl | Ti | Br |
| --- | --- | --- | --- | --- | --- | --- |
| 300 | 54% | 57% | 34% | 61% | 43% | 68% |

Texture, absorption, anomalous scattering and diffuse scattering are left out. No thermal expansion could be calculated for S424, so its cell is the static one, and a warm sample's lines would shift. With the force constants interpolated between the supercell's own wave vectors, S424 has imaginary modes down to 0.07i THz, which are left out of any sum that meets them. At q = (0, 0, 1/6) in the conventional cell's reciprocal axes, interpolation gives 0.07i THz, and a supercell that holds that wave vector gives 0.14 THz. So that mode is an artefact of the interpolation. In S424 54% of the rms force at 300 K isn't harmonic, so its values at that temperature and above are rough. No separate long-range electric term is added to the phonons, so the splitting of longitudinal from transverse optical modes is missing at Γ and rough near it.

## Local structure and the atoms' vibrations of polymorph S424

The phonons here are calculated in the learned interatomic potential that was used for the structure search.

Total scattering and X-ray absorption fine structure see distances between atoms, blurred by vibration. Neighbours tend to move together, so the blur is less than their separate motions would give. For two atoms joined by the unit vector d, the mean square relative displacement is σ² = d·U₁·d + d·U₂·d − 2⟨(d·u₁)(d·u₂)⟩, where U is an atom's own mean square displacement and the last term is summed over all the phonons with their phases.

### Polymorph S424

The phonons are the learned potential's, from a supercell of 1392 atoms and a mesh of 8×6×6 wave vectors. Distances are those of its static structure, with no thermal expansion.

#### Near contacts

Each row is a set of contacts that symmetry makes equal, in the first shell of its two elements. Two elements are listed if their shortest distance is within 1.25 times the larger of their nearest-neighbour distances. A shell ends at the widest gap in their distances that begins within 1.35 times the shortest. σ² is in Å². The last column is the share of the two atoms' separate motion at 300 K that their moving together removes.

| Pair | Length (Å) | In the primitive cell | σ² at 20 K | σ² at 100 K | σ² at 200 K | σ² at 300 K | σ² at 450 K | σ² at 600 K | Correlation |
| --- | --- | --- | --- | --- | --- | --- | --- | --- | --- |
| Na–Cl | 2.717 | 1 | 0.0066 | 0.0085 | 0.0134 | 0.0189 | 0.0276 | 0.0365 | 81% |
| Na–Cl | 2.719 | 1 | 0.0066 | 0.0085 | 0.0134 | 0.0190 | 0.0277 | 0.0365 | 81% |
| Na–Cl | 2.754 | 1 | 0.0070 | 0.0094 | 0.0150 | 0.0214 | 0.0314 | 0.0414 | 80% |
| Na–Cl | 2.759 | 1 | 0.0070 | 0.0095 | 0.0154 | 0.0219 | 0.0321 | 0.0425 | 79% |
| Na–Cl | 2.780 | 1 | 0.0075 | 0.0101 | 0.0164 | 0.0234 | 0.0344 | 0.0454 | 79% |
| Na–Cl | 2.781 | 1 | 0.0075 | 0.0101 | 0.0165 | 0.0235 | 0.0345 | 0.0456 | 79% |
| Na–Cl | 2.810 | 1 | 0.0079 | 0.0112 | 0.0186 | 0.0267 | 0.0393 | 0.0520 | 77% |
| Na–Cl | 2.811 | 1 | 0.0079 | 0.0113 | 0.0187 | 0.0269 | 0.0396 | 0.0524 | 77% |
| Na–Cl | 2.829 | 1 | 0.0085 | 0.0123 | 0.0208 | 0.0300 | 0.0443 | 0.0587 | 74% |
| Na–Cl | 2.834 | 1 | 0.0086 | 0.0126 | 0.0213 | 0.0307 | 0.0453 | 0.0601 | 73% |
| Na–Cl | 2.935 | 1 | 0.0103 | 0.0177 | 0.0314 | 0.0460 | 0.0681 | 0.0905 | 59% |
| Na–Cl | 2.943 | 1 | 0.0105 | 0.0182 | 0.0324 | 0.0475 | 0.0705 | 0.0936 | 58% |
| Al–Cl | 2.064 | 1 | 0.0020 | 0.0020 | 0.0020 | 0.0023 | 0.0028 | 0.0034 | 97% |
| Al–Cl | 2.064 | 1 | 0.0020 | 0.0020 | 0.0020 | 0.0023 | 0.0028 | 0.0034 | 97% |
| Al–Cl | 2.076 | 1 | 0.0020 | 0.0020 | 0.0021 | 0.0024 | 0.0029 | 0.0036 | 97% |
| Al–Cl | 2.077 | 1 | 0.0020 | 0.0020 | 0.0021 | 0.0024 | 0.0029 | 0.0036 | 97% |
| Al–Cl | 2.081 | 1 | 0.0020 | 0.0020 | 0.0021 | 0.0024 | 0.0029 | 0.0036 | 96% |
| Al–Cl | 2.081 | 1 | 0.0020 | 0.0020 | 0.0021 | 0.0024 | 0.0029 | 0.0036 | 97% |
| Al–Cl | 2.099 | 1 | 0.0021 | 0.0021 | 0.0023 | 0.0026 | 0.0032 | 0.0039 | 96% |
| Al–Cl | 2.099 | 1 | 0.0021 | 0.0021 | 0.0023 | 0.0026 | 0.0032 | 0.0039 | 96% |
| Al–Cl | 2.114 | 1 | 0.0022 | 0.0022 | 0.0023 | 0.0027 | 0.0034 | 0.0041 | 96% |
| Al–Cl | 2.115 | 1 | 0.0022 | 0.0022 | 0.0023 | 0.0027 | 0.0034 | 0.0042 | 97% |
| Al–Cl | 2.115 | 1 | 0.0022 | 0.0022 | 0.0023 | 0.0027 | 0.0034 | 0.0042 | 97% |
| Al–Cl | 2.116 | 1 | 0.0022 | 0.0022 | 0.0023 | 0.0027 | 0.0034 | 0.0042 | 96% |
| Al–Cl | 2.118 | 1 | 0.0022 | 0.0022 | 0.0024 | 0.0027 | 0.0034 | 0.0042 | 97% |
| Al–Cl | 2.119 | 1 | 0.0022 | 0.0022 | 0.0024 | 0.0027 | 0.0034 | 0.0043 | 98% |
| Al–Cl | 2.124 | 1 | 0.0022 | 0.0022 | 0.0024 | 0.0028 | 0.0035 | 0.0043 | 97% |
| Al–Cl | 2.124 | 1 | 0.0022 | 0.0022 | 0.0024 | 0.0028 | 0.0035 | 0.0043 | 97% |
| Al–Cl | 2.228 | 1 | 0.0028 | 0.0029 | 0.0033 | 0.0040 | 0.0053 | 0.0068 | 95% |
| Al–Cl | 2.230 | 1 | 0.0028 | 0.0029 | 0.0033 | 0.0040 | 0.0054 | 0.0068 | 94% |
| Al–Cl | 2.231 | 1 | 0.0028 | 0.0029 | 0.0033 | 0.0041 | 0.0054 | 0.0069 | 94% |
| Al–Cl | 2.232 | 1 | 0.0028 | 0.0029 | 0.0033 | 0.0041 | 0.0054 | 0.0069 | 95% |
| Al–Cl | 2.288 | 1 | 0.0032 | 0.0034 | 0.0040 | 0.0051 | 0.0069 | 0.0089 | 94% |
| Al–Cl | 2.289 | 1 | 0.0032 | 0.0034 | 0.0040 | 0.0051 | 0.0070 | 0.0090 | 94% |
| Al–Cl | 2.295 | 1 | 0.0033 | 0.0034 | 0.0041 | 0.0052 | 0.0072 | 0.0092 | 93% |
| Al–Cl | 2.296 | 1 | 0.0033 | 0.0034 | 0.0041 | 0.0053 | 0.0072 | 0.0093 | 93% |
| Ti–Cl | 2.154 | 1 | 0.0017 | 0.0017 | 0.0018 | 0.0021 | 0.0027 | 0.0034 | 97% |
| Ti–Cl | 2.155 | 1 | 0.0017 | 0.0017 | 0.0018 | 0.0021 | 0.0027 | 0.0034 | 97% |
| Ti–Cl | 2.162 | 1 | 0.0017 | 0.0017 | 0.0019 | 0.0022 | 0.0028 | 0.0034 | 98% |
| Ti–Cl | 2.162 | 1 | 0.0017 | 0.0017 | 0.0019 | 0.0022 | 0.0028 | 0.0034 | 98% |
| Ti–Cl | 2.164 | 1 | 0.0017 | 0.0017 | 0.0019 | 0.0022 | 0.0028 | 0.0034 | 98% |
| Ti–Cl | 2.164 | 1 | 0.0017 | 0.0018 | 0.0019 | 0.0022 | 0.0028 | 0.0035 | 98% |
| Ti–Cl | 2.164 | 1 | 0.0017 | 0.0018 | 0.0019 | 0.0022 | 0.0028 | 0.0035 | 98% |
| Ti–Cl | 2.165 | 1 | 0.0017 | 0.0018 | 0.0019 | 0.0022 | 0.0028 | 0.0035 | 98% |
| Ti–Cl | 2.165 | 1 | 0.0017 | 0.0017 | 0.0019 | 0.0022 | 0.0028 | 0.0035 | 97% |
| Ti–Cl | 2.169 | 1 | 0.0018 | 0.0018 | 0.0019 | 0.0022 | 0.0028 | 0.0035 | 98% |
| Ti–Cl | 2.175 | 1 | 0.0018 | 0.0018 | 0.0019 | 0.0023 | 0.0029 | 0.0036 | 98% |
| Ti–Cl | 2.177 | 1 | 0.0018 | 0.0018 | 0.0020 | 0.0023 | 0.0030 | 0.0037 | 97% |
| Ti–Cl | 2.178 | 1 | 0.0018 | 0.0018 | 0.0020 | 0.0023 | 0.0030 | 0.0037 | 98% |
| Ti–Cl | 2.179 | 1 | 0.0018 | 0.0018 | 0.0020 | 0.0023 | 0.0030 | 0.0037 | 97% |
| Ti–Cl | 2.206 | 1 | 0.0019 | 0.0019 | 0.0021 | 0.0025 | 0.0033 | 0.0041 | 98% |
| Ti–Cl | 2.206 | 1 | 0.0019 | 0.0019 | 0.0021 | 0.0025 | 0.0033 | 0.0041 | 97% |
| Ti–Br | 2.301 | 1 | 0.0015 | 0.0015 | 0.0018 | 0.0022 | 0.0030 | 0.0038 | 98% |
| Ti–Br | 2.302 | 1 | 0.0015 | 0.0015 | 0.0018 | 0.0022 | 0.0030 | 0.0038 | 98% |
| Ti–Br | 2.303 | 1 | 0.0015 | 0.0015 | 0.0018 | 0.0022 | 0.0030 | 0.0038 | 98% |
| Ti–Br | 2.304 | 1 | 0.0015 | 0.0015 | 0.0018 | 0.0022 | 0.0030 | 0.0038 | 98% |
| Ti–Br | 2.313 | 1 | 0.0015 | 0.0016 | 0.0018 | 0.0023 | 0.0031 | 0.0040 | 98% |
| Ti–Br | 2.314 | 1 | 0.0015 | 0.0016 | 0.0019 | 0.0023 | 0.0031 | 0.0040 | 97% |
| Ti–Br | 2.315 | 1 | 0.0015 | 0.0016 | 0.0019 | 0.0023 | 0.0031 | 0.0040 | 98% |
| Ti–Br | 2.317 | 1 | 0.0015 | 0.0016 | 0.0019 | 0.0023 | 0.0031 | 0.0040 | 97% |

Where a shell is narrow, a measurement sees its thermal σ² and the static variance of its lengths added together. By kind, and split at any gap of over 0.2 Å, these are:

| Pair | Contacts in the primitive cell | Mean length (Å) | Static variance (Å²) | Thermal σ² at 20 K (Å²) | At 300 K | Range of lengths (Å) | Range of σ² at 300 K |
| --- | --- | --- | --- | --- | --- | --- | --- |
| Na–Cl | 12 | 2.806 | 0.0049 | 0.0080 | 0.0280 | 2.717 to 2.943 | 0.0189 to 0.0475 |
| Al–Cl | 24 | 2.153 | 0.0065 | 0.0024 | 0.0032 | 2.064 to 2.296 | 0.0023 to 0.0053 |
| Ti–Cl | 16 | 2.172 | 0.0002 | 0.0018 | 0.0022 | 2.154 to 2.206 | 0.0021 to 0.0025 |
| Ti–Br | 8 | 2.309 | 0.0000 | 0.0015 | 0.0023 | 2.301 to 2.317 | 0.0022 to 0.0023 |

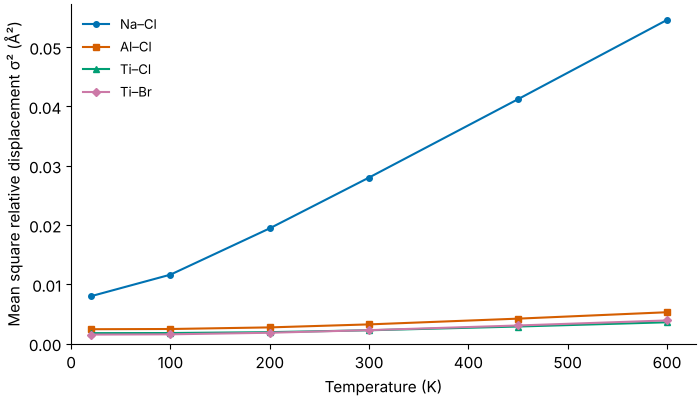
The mean σ² of each kind of near contact in S424. A stiff bond has a small value that rises slowly.

#### Pair distribution

Every pair within 13.5 Å adds a Gaussian of variance σ² at its distance. With ρᵢⱼ(r) the pairs of two elements per Å and per atom, each counted from both of its atoms, ρ the atoms per Å³ and w an element's weight, G(r) = Σ wᵢ·wⱼ·ρᵢⱼ(r)/(⟨w⟩²·r) − 4πr·ρ. Here ρ = 1/29.843. For X-rays w is taken as the atomic number, and for neutrons it is the natural element's scattering length in pymatgen's table. That length is negative for Ti, whose pairs with the other elements give negative peaks. At 300 K, in 1/Å²:

| r (Å) | X-rays | neutrons |
| --- | --- | --- |
| 1.20 | −0.51 | −0.51 |
| 1.30 | −0.55 | −0.55 |
| 1.40 | −0.59 | −0.59 |
| 1.50 | −0.63 | −0.63 |
| 1.60 | −0.67 | −0.67 |
| 1.70 | −0.72 | −0.72 |
| 1.80 | −0.76 | −0.76 |
| 1.90 | −0.80 | −0.80 |
| 2.00 | −0.61 | −0.58 |
| 2.10 | 1.02 | −0.07 |
| 2.20 | 1.41 | −1.52 |
| 2.30 | 1.44 | −1.12 |
| 2.40 | −0.61 | −0.99 |
| 2.50 | −1.01 | −0.99 |
| 2.60 | −0.99 | −0.95 |
| 2.70 | −0.97 | −0.90 |
| 2.80 | −0.99 | −0.91 |
| 2.90 | −1.05 | −0.97 |
| 3.00 | −1.09 | −1.00 |
| 3.10 | −1.04 | −0.88 |
| 3.20 | −0.83 | −0.46 |
| 3.30 | −0.31 | 0.55 |
| 3.40 | 0.59 | 2.26 |
| 3.50 | 1.62 | 3.86 |
| 3.60 | 2.16 | 4.09 |
| 3.70 | 1.94 | 3.05 |
| 3.80 | 1.31 | 1.88 |
| 3.90 | 0.74 | 1.12 |
| 4.00 | 0.41 | 0.69 |
| 4.10 | 0.23 | 0.38 |
| 4.20 | 0.09 | 0.12 |
| 4.30 | −0.05 | −0.13 |
| 4.40 | −0.18 | −0.38 |
| 4.50 | −0.30 | −0.61 |
| 4.60 | −0.40 | −0.81 |
| 4.70 | −0.50 | −0.98 |
| 4.80 | −0.57 | −1.12 |
| 4.90 | −0.63 | −1.23 |
| 5.00 | −0.66 | −1.31 |
| 5.10 | −0.64 | −1.34 |
| 5.20 | −0.59 | −1.32 |
| 5.30 | −0.48 | −1.25 |
| 5.40 | −0.35 | −1.12 |
| 5.50 | −0.23 | −0.97 |
| 5.60 | −0.13 | −0.80 |
| 5.70 | −0.03 | −0.56 |
| 5.80 | 0.10 | −0.21 |
| 5.90 | 0.25 | 0.20 |
| 6.00 | 0.38 | 0.61 |
| 6.10 | 0.48 | 0.93 |
| 6.20 | 0.54 | 1.12 |
| 6.30 | 0.56 | 1.21 |
| 6.40 | 0.55 | 1.24 |
| 6.50 | 0.52 | 1.23 |
| 6.60 | 0.48 | 1.18 |
| 6.70 | 0.43 | 1.10 |
| 6.80 | 0.38 | 1.00 |
| 6.90 | 0.35 | 0.88 |
| 7.00 | 0.33 | 0.75 |
| 7.10 | 0.31 | 0.62 |
| 7.20 | 0.26 | 0.46 |
| 7.30 | 0.18 | 0.26 |
| 7.40 | 0.07 | 0.03 |
| 7.50 | −0.06 | −0.23 |
| 7.60 | −0.19 | −0.48 |
| 7.70 | −0.32 | −0.70 |
| 7.80 | −0.43 | −0.88 |
| 7.90 | −0.53 | −1.01 |
| 8.00 | −0.60 | −1.10 |

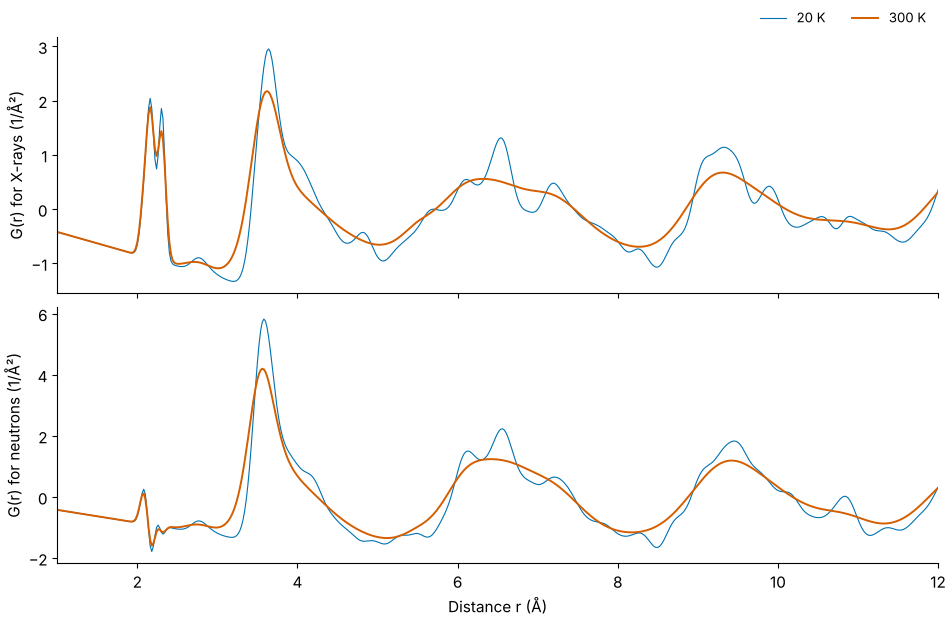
The reduced pair distribution function of S424 at 20 and 300 K, weighted for X-rays and for neutrons. The peaks' widths come from harmonic vibration alone, with no instrument's blur.

#### Kinetic energies and isotopes

An atom's kinetic energy K is half of its share of every mode's energy, and its mean force constant is its mass times its mean square angular frequency. K exceeds the classical 3kT/2 by an amount that, when hot, goes as the force constant over the mass, so among one element's sites the stiffest draws the heavy isotopes most. Modes too soft to count elsewhere are given their classical energy here. For a nominal isotope one unit heavier than the element's mean mass m, whether or not it has one, ln β = (K/kT − 3/2)/(m + 1), to first order in the mass. For the first site below at 300 K that is (40.485/25.852 − 1.5)/(22.99 + 1) = 2.75×10⁻³. Between two phases at equilibrium the difference of their 1000 ln β is the vibrational part of the fractionation, per thousand. In the heaviest elements the nucleus's size matters more.

| Element | Atoms | Nearest neighbour (Å) | K at 20 K (meV) | K at 300 K | K at 600 K | Force constant (N/m) | 1000 ln β at 300 K | At 600 K |
| --- | --- | --- | --- | --- | --- | --- | --- | --- |
| Na | 1 | 2.719 | 13.122 | 40.485 | 78.419 | 32 | 2.75 | 0.70 |
| Na | 1 | 2.717 | 13.144 | 40.487 | 78.420 | 32 | 2.76 | 0.70 |
| Al | 1 | 2.081 | 34.156 | 50.619 | 83.909 | 279 | 16.37 | 4.39 |
| Al | 1 | 2.064 | 33.679 | 50.268 | 83.713 | 270 | 15.88 | 4.26 |
| Al | 1 | 2.077 | 33.917 | 50.448 | 83.812 | 275 | 16.13 | 4.32 |
| Al | 1 | 2.081 | 34.155 | 50.619 | 83.910 | 279 | 16.37 | 4.39 |
| Al | 1 | 2.064 | 33.655 | 50.256 | 83.706 | 270 | 15.87 | 4.25 |
| Al | 1 | 2.076 | 33.894 | 50.441 | 83.809 | 274 | 16.12 | 4.32 |
| Cl | 1 | 2.099 | 15.457 | 42.133 | 79.320 | 101 | 3.56 | 0.94 |
| Cl | 1 | 2.178 | 14.931 | 42.027 | 79.258 | 97 | 3.45 | 0.90 |
| Cl | 1 | 2.077 | 15.285 | 42.307 | 79.425 | 107 | 3.75 | 0.99 |
| Cl | 1 | 2.114 | 15.696 | 42.129 | 79.311 | 100 | 3.56 | 0.93 |
| Cl | 1 | 2.231 | 17.744 | 42.415 | 79.428 | 106 | 3.86 | 0.99 |
| Cl | 1 | 2.206 | 14.073 | 41.728 | 79.095 | 88 | 3.13 | 0.82 |
| Cl | 1 | 2.124 | 15.086 | 41.964 | 79.222 | 95 | 3.38 | 0.88 |
| Cl | 1 | 2.155 | 15.661 | 42.359 | 79.439 | 108 | 3.80 | 1.00 |
| Cl | 1 | 2.119 | 15.484 | 42.119 | 79.306 | 100 | 3.55 | 0.93 |
| Cl | 1 | 2.162 | 15.190 | 42.249 | 79.380 | 104 | 3.68 | 0.97 |
| Cl | 1 | 2.164 | 14.685 | 42.175 | 79.343 | 102 | 3.60 | 0.95 |
| Cl | 1 | 2.081 | 14.716 | 42.194 | 79.367 | 104 | 3.63 | 0.96 |
| Cl | 1 | 2.177 | 15.058 | 42.074 | 79.282 | 99 | 3.50 | 0.92 |
| Cl | 1 | 2.165 | 14.950 | 42.185 | 79.346 | 102 | 3.62 | 0.95 |
| Cl | 1 | 2.164 | 14.960 | 42.183 | 79.345 | 102 | 3.61 | 0.95 |
| Cl | 1 | 2.064 | 15.693 | 42.470 | 79.518 | 113 | 3.92 | 1.04 |
| Cl | 1 | 2.115 | 15.431 | 42.117 | 79.307 | 100 | 3.54 | 0.93 |
| Cl | 1 | 2.230 | 17.614 | 42.383 | 79.412 | 105 | 3.83 | 0.98 |
| Cl | 1 | 2.099 | 15.484 | 42.139 | 79.323 | 101 | 3.57 | 0.94 |
| Cl | 1 | 2.175 | 14.961 | 42.073 | 79.282 | 99 | 3.50 | 0.92 |
| Cl | 1 | 2.076 | 15.249 | 42.308 | 79.427 | 107 | 3.75 | 0.99 |
| Cl | 1 | 2.162 | 14.831 | 42.191 | 79.351 | 103 | 3.62 | 0.95 |
| Cl | 1 | 2.116 | 15.779 | 42.130 | 79.311 | 100 | 3.56 | 0.93 |
| Cl | 1 | 2.232 | 17.721 | 42.405 | 79.423 | 106 | 3.85 | 0.99 |
| Cl | 1 | 2.206 | 14.087 | 41.725 | 79.093 | 88 | 3.13 | 0.82 |
| Cl | 1 | 2.124 | 15.192 | 41.984 | 79.232 | 96 | 3.40 | 0.89 |
| Cl | 1 | 2.154 | 15.660 | 42.370 | 79.445 | 108 | 3.81 | 1.00 |
| Cl | 1 | 2.118 | 15.455 | 42.119 | 79.306 | 100 | 3.55 | 0.93 |
| Cl | 1 | 2.165 | 14.685 | 42.146 | 79.327 | 101 | 3.57 | 0.94 |
| Cl | 1 | 2.081 | 14.755 | 42.200 | 79.370 | 104 | 3.63 | 0.96 |
| Cl | 1 | 2.179 | 15.018 | 42.028 | 79.257 | 97 | 3.45 | 0.90 |
| Cl | 1 | 2.169 | 14.897 | 42.125 | 79.313 | 100 | 3.55 | 0.93 |
| Cl | 1 | 2.164 | 15.002 | 42.190 | 79.348 | 103 | 3.62 | 0.95 |
| Cl | 1 | 2.064 | 15.625 | 42.460 | 79.514 | 113 | 3.91 | 1.04 |
| Cl | 1 | 2.115 | 15.437 | 42.118 | 79.307 | 100 | 3.54 | 0.93 |
| Cl | 1 | 2.228 | 17.628 | 42.393 | 79.418 | 106 | 3.84 | 0.99 |
| Ti | 1 | 2.165 | 28.647 | 47.565 | 82.187 | 358 | 6.96 | 1.83 |
| Ti | 1 | 2.162 | 28.575 | 47.871 | 82.374 | 373 | 7.20 | 1.91 |
| Ti | 1 | 2.155 | 28.547 | 47.827 | 82.348 | 371 | 7.16 | 1.90 |
| Ti | 1 | 2.162 | 28.697 | 47.921 | 82.402 | 376 | 7.24 | 1.92 |
| Ti | 1 | 2.169 | 28.516 | 47.504 | 82.153 | 355 | 6.91 | 1.82 |
| Ti | 1 | 2.154 | 28.548 | 47.827 | 82.348 | 371 | 7.16 | 1.90 |
| Br | 1 | 2.313 | 8.718 | 40.095 | 78.234 | 87 | 0.63 | 0.16 |
| Br | 1 | 2.304 | 9.087 | 40.155 | 78.265 | 91 | 0.66 | 0.17 |
| Br | 1 | 2.301 | 8.819 | 40.149 | 78.263 | 90 | 0.66 | 0.17 |
| Br | 1 | 2.315 | 8.751 | 40.086 | 78.229 | 86 | 0.63 | 0.16 |
| Br | 1 | 2.314 | 8.730 | 40.085 | 78.229 | 86 | 0.63 | 0.16 |
| Br | 1 | 2.302 | 8.815 | 40.147 | 78.261 | 90 | 0.65 | 0.17 |
| Br | 1 | 2.303 | 9.344 | 40.189 | 78.282 | 93 | 0.67 | 0.17 |
| Br | 1 | 2.317 | 8.783 | 40.076 | 78.223 | 85 | 0.62 | 0.16 |

### Limits

As a test, six supercells were drawn from the harmonic phonons' own distribution of displacements, with zero-point motion. This is the rms force that the harmonic constants miss in them, as a share of the whole, at the first of 100, 300 and 600 K where it passes 40%. The test's supercell is smaller than the phonons', and has harmonic constants of its own. A large share need not shift an element's mean frequency much.

| T (K) | All atoms of S424 | Na | Al | Cl | Ti | Br |
| --- | --- | --- | --- | --- | --- | --- |
| 300 | 54% | 57% | 34% | 61% | 43% | 68% |

The motion is harmonic, so the peaks are symmetric. These values have no error bar of their own. With the force constants interpolated between the supercell's own wave vectors, S424 has imaginary modes down to 0.07i THz, which are left out of any sum that meets them. At q = (0, 0, 1/6) in the conventional cell's reciprocal axes, interpolation gives 0.07i THz, and a supercell that holds that wave vector gives 0.14 THz. So that mode is an artefact of the interpolation. In S424 54% of the rms force at 300 K isn't harmonic, so its values at that temperature and above are rough. No separate long-range electric term is added to the phonons, so the splitting of longitudinal from transverse optical modes is missing at Γ and rough near it.

## Optical properties of NaTi3Al3Br4Cl18 in polymorph S424

It is one ordered structure, in space group P1.

#### Set-up

The cell has 58 atoms, and these vectors in Å, which fix the axes x, y and z and all fractional coordinates: a₁ = (9.5051, -0.0171, -0.0059); a₂ = (-1.6996, 13.0469, 0.0058); a₃ = (-2.7257, -2.0821, 13.9137). The ground state is that of r²SCAN+rVV10 in VASP, at 600 eV on a 2×2×2 mesh, with 412 valence electrons.

```
       N       E                     dE             d eps       ncg     rms          rms(c)
DAV:   1    -0.549860968182E+03   -0.54986E+03   -0.10146E+01  6885   0.166E+01    0.754E+00
DAV:   2    -0.549580009803E+03    0.28096E+00   -0.18888E+00  7770   0.146E+01    0.574E+00
DAV:   3    -0.549226622319E+03    0.35339E+00   -0.38820E-01  7845   0.885E+00    0.346E+00
DAV:   4    -0.549225256384E+03    0.13659E-02   -0.13777E-01  8115   0.234E+00    0.693E-01
DAV:   5    -0.549224555389E+03    0.70099E-03   -0.45639E-02  7830   0.151E+00    0.553E-01
DAV:   6    -0.549220045014E+03    0.45104E-02   -0.58126E-03  7815   0.753E-01    0.310E-01
DAV:   7    -0.549219827473E+03    0.21754E-03   -0.26300E-03  7875   0.152E-01    0.116E-01
DAV:   8    -0.549219815187E+03    0.12285E-04   -0.19913E-04  6495   0.571E-02    0.618E-02
DAV:   9    -0.549219790477E+03    0.24710E-04   -0.30666E-05  4290   0.494E-02    0.171E-02
DAV:  10    -0.549219783955E+03    0.65221E-05   -0.16820E-05  2955   0.418E-02
   1 F= -.54921978E+03 E0= -.54921978E+03  d E =-.881713E-15
```

Its density was then held while many empty bands were found on other meshes. ε₂ is the sum of the squared dipoles of all the vertical transitions at each energy, integrated by tetrahedra, and ε₁ follows from it by the Kramers–Kronig relation. This treats electrons and holes as independent, so it has no excitons, no local fields and no transitions that need a phonon. These are the optical run's main settings.

```
ENCUT = 600
NBANDS = 674
ISMEAR = -5
SIGMA = 0.03
METAGGA = R2SCAN
LUSE_VDW = True
BPARAM = 11.95
CPARAM = 0.0093
ICHARG = 11
LOPTICS = True
OMEGAMAX = 120
NEDOS = 12001
CSHIFT = 1e-06
```

#### Convergence

On the 2×2×2 mesh VASP's real part begins with the static tensor:

```
  frequency dependent      REAL DIELECTRIC FUNCTION (independent particle, no local field effects) density-density
     E(ev)        X           Y           Z          XY          YZ          ZX
    0.000000    3.377698    3.352007    3.340390   -0.079108    0.063641   -0.013416
```

On the 3×2×2 mesh VASP's real part begins with the static tensor:

```
  frequency dependent      REAL DIELECTRIC FUNCTION (independent particle, no local field effects) density-density
     E(ev)        X           Y           Z          XY          YZ          ZX
    0.000000    3.418461    3.386247    3.374084   -0.085412    0.070233   -0.015674
```

| Mesh | Distinct points | Bands | Complete to (eV) | Least direct gap (eV) | ε₁(0) along x | Along y | Along z | Mean |
| --- | --- | --- | --- | --- | --- | --- | --- | --- |
| 2×2×2 | 8 | 720 | 25.54 | 2.980 | 3.378 | 3.352 | 3.340 | 3.357 |
| 3×2×2 | 8 | 720 | 25.53 | 2.978 | 3.418 | 3.386 | 3.374 | 3.393 |

A run is complete up to its top band's lowest level, measured from the valence top. VASP rounds the number of bands up to suit its processors, so two meshes can have unlike numbers. The finer mesh is the one used from here on. As a check, the static limit was also summed directly from the dipoles at the mesh's points, as ε = 1 + (8π e²/V) Σ w r²/ΔE, where r² is the squared dipole as a mean over x, y and z, with e² = 14.400 eV Å, V = 1724.94 Å³ and w each point's weight with its spins. That gives 3.342, against 3.393 from VASP. Up to 23 eV, where both runs are complete, this sum is 3.312 on the coarser mesh and 3.312 on the finer. The table shows how this sum and the oscillator strengths build up with the transitions' energy.

| Up to (eV) | ε₁(0) so far | Electrons' worth of strength |
| --- | --- | --- |
| 3 | 1.000 | 0.00 |
| 4 | 1.254 | 4.13 |
| 5 | 1.556 | 11.63 |
| 6 | 1.773 | 19.87 |
| 7 | 1.934 | 28.54 |
| 8 | 2.020 | 34.60 |
| 9 | 2.154 | 46.79 |
| 10 | 2.329 | 66.67 |
| 12 | 2.711 | 124.23 |
| 14 | 2.994 | 183.41 |
| 16 | 3.139 | 223.74 |
| 18 | 3.226 | 254.75 |
| 20 | 3.277 | 277.53 |
| 22 | 3.303 | 291.84 |
| 24 | 3.318 | 301.82 |
| 26 | 3.327 | 308.33 |
| 28 | 3.329 | 310.81 |
| 30 | 3.330 | 311.19 |
| all | 3.342 | 334.55 |

A complete set of bands would give about the cell's 412 electrons, so 77 are missing, all in transitions above 25.53 eV. One electron's strength at the energy ΔE adds (4π e² ħ²/mV)/ΔE² = 0.80 eV²/ΔE² to the static permittivity. So the permittivity here is too low, by at most 77 × 0.80/25.53² = 0.09, and by less as far as those transitions lie higher.

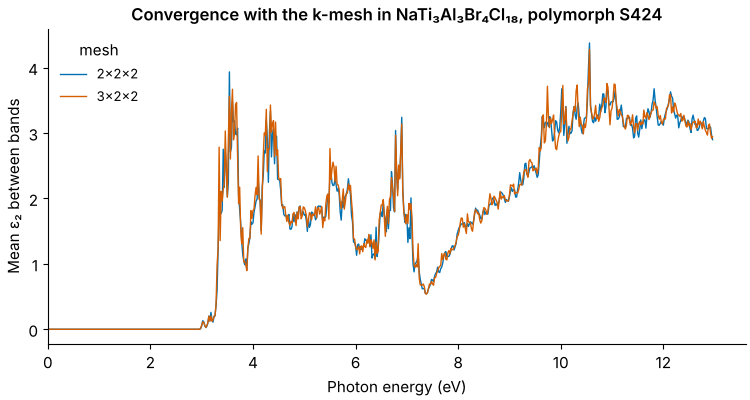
The mean ε₂ of transitions between bands on each k-mesh, as calculated, with no shift and no further smoothing.

#### The gap

The band edges were sought on the finer mesh and in a further run at the held density, at Γ and at the band edges' own points. These are VASP's levels in eV round the gap, where the edges and the least direct gap lie.

```
 k-point     2 :       0.3333    0.5000    0.0000
  band No.  band energies     occupation
    205      -0.8665      2.00000
    206      -0.8470      2.00000
    207       2.1536      0.00000
    208       2.1611      0.00000
 k-point     1 :       0.3333    0.0000    0.0000
  band No.  band energies     occupation
    205      -0.8851      2.00000
    206      -0.8536      2.00000
    207       2.1243      0.00000
    208       2.1598      0.00000
```

So r²SCAN+rVV10 has the valence top at (0.333, 0.5, 0) and the conduction bottom at (0.333, 0, 0), and its gap is 2.1243 − (-0.8470) = 2.971 eV. The least direct gap is 2.978 eV, at (0.333, 0, 0).

A semilocal functional tends to make gaps too narrow, so the levels were calculated again in the hybrid HSE06. A gap needs fewer k-points than a spectrum does. It was run at 500 eV on a 2×2×1 mesh, with the band edges' own points added at no weight where the mesh lacks them. r²SCAN was run first with the same settings and no rVV10, to give the starting orbitals and a gap to compare with.

```
 k-point     5 :       0.3333    0.5000    0.0000
  band No.  band energies     occupation
    205      -0.8614      2.00000
    206      -0.8424      2.00000
    207       2.1587      0.00000
    208       2.1659      0.00000
 k-point     2 :       0.5000    0.0000    0.0000
  band No.  band energies     occupation
    205      -0.8774      2.00000
    206      -0.8512      2.00000
    207       2.1299      0.00000
    208       2.1637      0.00000
 k-point     6 :       0.3333    0.0000    0.0000
  band No.  band energies     occupation
    205      -0.8795      2.00000
    206      -0.8487      2.00000
    207       2.1303      0.00000
    208       2.1647      0.00000
```

Its gap is 2.1299 − (-0.8424) = 2.972 eV, and its least direct gap among these few points 2.979 eV. The hybrid then took these settings and cycles.

```
ENCUT = 500
NBANDS = 240
GGA = PE
LHFCALC = True
HFSCREEN = 0.20787
PRECFOCK = Fast
```

```
       N       E                     dE             d eps       ncg     rms          rms(c)
DAV:   1    -0.304139562848E+03   -0.30414E+03   -0.65837E+00  4544   0.192E+01    0.119E+01
DAV:   2    -0.303902109617E+03    0.23745E+00   -0.73979E-01  5200   0.549E+00    0.136E+01
DAV:   3    -0.303925996244E+03   -0.23887E-01   -0.25271E-01  5408   0.316E+00    0.110E+01
DAV:   4    -0.303926230584E+03   -0.23434E-03   -0.34415E-02  4416   0.697E-01    0.837E+00
DAV:   5    -0.303917371055E+03    0.88595E-02   -0.87013E-03  3200   0.766E-01    0.627E+00
DAV:   6    -0.303918828431E+03   -0.14574E-02   -0.15531E-02  3568   0.322E-01    0.469E+00
DAV:   7    -0.303918079810E+03    0.74862E-03   -0.11923E-03  2176   0.383E-01    0.351E+00
DAV:   8    -0.303917994097E+03    0.85713E-04   -0.12982E-03  1936   0.211E-01
   1 F= -.30391799E+03 E0= -.30391799E+03  d E =-.330504E-38
```

These are its levels at every point that was run.

```
 k-point     1 :       0.0000    0.0000    0.0000
  band No.  band energies     occupation
    205      -1.3276      2.00000
    206      -1.3063      2.00000
    207       2.6033      0.00000
    208       2.6375      0.00000
 k-point     2 :       0.5000    0.0000    0.0000
  band No.  band energies     occupation
    205      -1.3337      2.00000
    206      -1.2997      2.00000
    207       2.6024      0.00000
    208       2.6337      0.00000
 k-point     3 :       0.0000    0.5000    0.0000
  band No.  band energies     occupation
    205      -1.3421      2.00000
    206      -1.3044      2.00000
    207       2.6327      0.00000
    208       2.6418      0.00000
 k-point     4 :       0.5000    0.5000    0.0000
  band No.  band energies     occupation
    205      -1.3081      2.00000
    206      -1.2946      2.00000
    207       2.6318      0.00000
    208       2.6364      0.00000
 k-point     5 :       0.3333    0.5000    0.0000
  band No.  band energies     occupation
    205      -1.3187      2.00000
    206      -1.2941      2.00000
    207       2.6317      0.00000
    208       2.6377      0.00000
 k-point     6 :       0.3333    0.0000    0.0000
  band No.  band energies     occupation
    205      -1.3348      2.00000
    206      -1.2985      2.00000
    207       2.6026      0.00000
    208       2.6347      0.00000
```

The valence top lies at (0.333, 0.5, 0) and the conduction bottom at (0.5, 0, 0), so the gap is 2.6024 − (-1.2941) = 3.896 eV. Among these points the least direct gap is 3.901 eV, at (0.333, 0, 0). At the same settings the hybrid thus changes the gap by +0.924 eV. Those settings, with no rVV10, a lower cutoff and fewer points, take the gap from r²SCAN+rVV10's 2.971 to 2.972 eV, which no error bar here covers. Against the gap of the spectrum's own bands, HSE06's lies 3.8965 − 2.9713 = 0.9252 eV higher. Moving all their empty levels up by that puts their least direct gap at 2.978 + 0.925 = 3.90 eV.

For an error bar both were run again on a 2×1×1 mesh. First r²SCAN, then HSE06:

```
 k-point     3 :       0.3333    0.5000    0.0000
  band No.  band energies     occupation
    205      -0.8618      2.00000
    206      -0.8429      2.00000
    207       2.1592      0.00000
    208       2.1665      0.00000
 k-point     2 :       0.5000    0.0000    0.0000
  band No.  band energies     occupation
    205      -0.8777      2.00000
    206      -0.8517      2.00000
    207       2.1303      0.00000
    208       2.1643      0.00000
```

```
 k-point     3 :       0.3333    0.5000    0.0000
  band No.  band energies     occupation
    205      -1.3177      2.00000
    206      -1.2932      2.00000
    207       2.6317      0.00000
    208       2.6377      0.00000
 k-point     2 :       0.5000    0.0000    0.0000
  band No.  band energies     occupation
    205      -1.3333      2.00000
    206      -1.2993      2.00000
    207       2.6026      0.00000
    208       2.6338      0.00000
```

Here the gaps are 2.1303 − (-0.8429) = 2.973 eV and 2.6026 − (-1.2932) = 3.896 eV, so the hybrid's change is +0.923 eV. HSE06's gaps on the two meshes differ by |3.8965 − 3.8958| = 0.0007 eV.

Heavy atoms' orbitals make up part of the band edges, so r²SCAN was also run with spinors and spin–orbit coupling, self-consistently on a 2×1×1 mesh with the band edges' own points added. Without the coupling it gave edges that are already printed above. These are the edges with it, where each level holds one electron.

```
 k-point     3 :       0.3333    0.5000    0.0000
  band No.  band energies     occupation
    409      -0.8476      1.00000
    410      -0.8321      1.00000
    411      -0.7668      1.00000
    412      -0.7488      1.00000
    413       2.1561      0.00000
    414       2.1582      0.00000
    415       2.1671      0.00000
    416       2.1686      0.00000
 k-point     4 :       0.3333    0.0000    0.0000
  band No.  band energies     occupation
    409      -0.8429      1.00000
    410      -0.8336      1.00000
    411      -0.7761      1.00000
    412      -0.7587      1.00000
    413       2.1313      0.00000
    414       2.1325      0.00000
    415       2.1679      0.00000
    416       2.1697      0.00000
```

The gap goes from 2.1303 − (-0.8429) = 2.973 eV to 2.1313 − (-0.7488) = 2.880 eV, a change of -0.093 eV. Added to HSE06's gap, that gives 3.80 eV. The spectrum below leaves the coupling out.

#### Which transitions are allowed

A transition's oscillator strength along an axis is f = ΔE |r|² / (ħ²/2m), with r the dipole between its two states, read from VASP's file WAVEDER. It is added up over degenerate levels, for one spin. ħ²/2m is 3.810 eV Å². Here and below, physical constants are CODATA's. V1 is the highest filled band and C1 the lowest empty one. Here a transition counts as allowed if f reaches 0.05 along some axis, as forbidden if it stays under 0.001, and as weak in between. These are the lowest at the points of the further run, among those from at most the 11 highest filled bands to at most the 7 lowest empty ones, with r²SCAN+rVV10's own energies.

At (0.333, 0, 0):

| ΔE (eV) | From | To | r² along x, y, z (Å²) | f along x | f along y | f along z | Kind |
| --- | --- | --- | --- | --- | --- | --- | --- |
| 2.978 | V1 (Br p 87% and Cl p 11%) | C1 (Ti d 89%) | 0.0026, 0.0012, 0.0026 | 0.0020 | 0.0010 | 0.0020 | weak |
| 3.009 | V2 (Br p 84% and Cl p 15%) | C1 (Ti d 89%) | 0.0031, 0.0002, 0.0004 | 0.0024 | 0.0001 | 0.0003 | weak |
| 3.013 | V1 (Br p 87% and Cl p 11%) | C2 (Ti d 88%) | 0.0021, 0.0029, 0.0024 | 0.0016 | 0.0023 | 0.0019 | weak |
| 3.025 | V1 (Br p 87% and Cl p 11%) | C3 (Ti d 88%) | 0.0006, 0.0007, 0.0000 | 0.0005 | 0.0006 | 0.0000 | forbidden |
| 3.045 | V2 (Br p 84% and Cl p 15%) | C2 (Ti d 88%) | 0.0012, 0.0012, 0.0035 | 0.0009 | 0.0009 | 0.0028 | weak |
| 3.052 | V1 (Br p 87% and Cl p 11%) | C4 (Ti d 87%) | 0.0000, 0.0002, 0.0000 | 0.0000 | 0.0002 | 0.0000 | forbidden |
| 3.057 | V2 (Br p 84% and Cl p 15%) | C3 (Ti d 88%) | 0.0040, 0.0006, 0.0015 | 0.0032 | 0.0005 | 0.0012 | weak |
| 3.079 | V3 (Br p 72% and Cl p 25%) | C1 (Ti d 89%) | 0.0031, 0.0010, 0.0170 | 0.0025 | 0.0008 | 0.0137 | weak |
| 3.083 | V2 (Br p 84% and Cl p 15%) | C4 (Ti d 87%) | 0.0009, 0.0001, 0.0010 | 0.0007 | 0.0001 | 0.0008 | forbidden |
| 3.115 | V3 (Br p 72% and Cl p 25%) | C2 (Ti d 88%) | 0.0078, 0.0042, 0.0017 | 0.0063 | 0.0034 | 0.0014 | weak |
| 3.127 | V3 (Br p 72% and Cl p 25%) | C3 (Ti d 88%) | 0.0094, 0.0028, 0.0017 | 0.0077 | 0.0023 | 0.0014 | weak |
| 3.141 | V4 (Br p 69% and Cl p 28%) | C1 (Ti d 89%) | 0.0089, 0.0031, 0.0012 | 0.0073 | 0.0025 | 0.0010 | weak |

At (0.333, 0.5, 0):

| ΔE (eV) | From | To | r² along x, y, z (Å²) | f along x | f along y | f along z | Kind |
| --- | --- | --- | --- | --- | --- | --- | --- |
| 3.001 | V1 (Br p 84% and Cl p 14%) | C1 (Ti d 88%) | 0.0019, 0.0003, 0.0005 | 0.0015 | 0.0003 | 0.0004 | weak |
| 3.008 | V1 (Br p 84% and Cl p 14%) | C2 (Ti d 88%) | 0.0009, 0.0020, 0.0025 | 0.0007 | 0.0016 | 0.0020 | weak |
| 3.013 | V1 (Br p 84% and Cl p 14%) | C3 (Ti d 88%) | 0.0004, 0.0001, 0.0005 | 0.0003 | 0.0001 | 0.0004 | forbidden |
| 3.018 | V1 (Br p 84% and Cl p 14%) | C4 (Ti d 88%) | 0.0018, 0.0008, 0.0004 | 0.0014 | 0.0007 | 0.0003 | weak |
| 3.020 | V2 (Br p 83% and Cl p 16%) | C1 (Ti d 88%) | 0.0009, 0.0002, 0.0017 | 0.0007 | 0.0001 | 0.0013 | weak |
| 3.028 | V2 (Br p 83% and Cl p 16%) | C2 (Ti d 88%) | 0.0063, 0.0017, 0.0040 | 0.0050 | 0.0014 | 0.0032 | weak |
| 3.032 | V2 (Br p 83% and Cl p 16%) | C3 (Ti d 88%) | 0.0017, 0.0002, 0.0014 | 0.0013 | 0.0001 | 0.0011 | weak |
| 3.037 | V2 (Br p 83% and Cl p 16%) | C4 (Ti d 88%) | 0.0001, 0.0012, 0.0015 | 0.0001 | 0.0009 | 0.0012 | weak |
| 3.121 | V3 (Br p 75% and Cl p 22%) | C1 (Ti d 88%) | 0.0043, 0.0001, 0.0005 | 0.0035 | 0.0001 | 0.0004 | weak |
| 3.129 | V3 (Br p 75% and Cl p 22%) | C2 (Ti d 88%) | 0.0002, 0.0009, 0.0007 | 0.0002 | 0.0007 | 0.0006 | forbidden |
| 3.133 | V3 (Br p 75% and Cl p 22%) | C3 (Ti d 88%) | 0.0014, 0.0002, 0.0165 | 0.0011 | 0.0001 | 0.0135 | weak |
| 3.138 | V3 (Br p 75% and Cl p 22%) | C4 (Ti d 88%) | 0.0119, 0.0054, 0.0078 | 0.0098 | 0.0044 | 0.0064 | weak |

At Γ:

| ΔE (eV) | From | To | r² along x, y, z (Å²) | f along x | f along y | f along z | Kind |
| --- | --- | --- | --- | --- | --- | --- | --- |
| 2.982 | V1 (Br p 82% and Cl p 16%) | C1 (Ti d 89%) | 0.0000, 0.0004, 0.0046 | 0.0000 | 0.0003 | 0.0036 | weak |
| 3.005 | V2 (Br p 85% and Cl p 13%) | C1 (Ti d 89%) | 0.0044, 0.0007, 0.0003 | 0.0035 | 0.0005 | 0.0002 | weak |
| 3.019 | V1 (Br p 82% and Cl p 16%) | C2 (Ti d 88%) | 0.0029, 0.0035, 0.0006 | 0.0023 | 0.0027 | 0.0005 | weak |
| 3.034 | V1 (Br p 82% and Cl p 16%) | C3 (Ti d 88%) | 0.0024, 0.0004, 0.0000 | 0.0019 | 0.0003 | 0.0000 | weak |
| 3.041 | V2 (Br p 85% and Cl p 13%) | C2 (Ti d 88%) | 0.0048, 0.0012, 0.0001 | 0.0038 | 0.0010 | 0.0001 | weak |
| 3.055 | V1 (Br p 82% and Cl p 16%) | C4 (Ti d 87%) | 0.0000, 0.0008, 0.0000 | 0.0000 | 0.0006 | 0.0000 | forbidden |
| 3.056 | V2 (Br p 85% and Cl p 13%) | C3 (Ti d 88%) | 0.0019, 0.0000, 0.0004 | 0.0015 | 0.0000 | 0.0003 | weak |
| 3.077 | V2 (Br p 85% and Cl p 13%) | C4 (Ti d 87%) | 0.0014, 0.0011, 0.0033 | 0.0012 | 0.0009 | 0.0027 | weak |
| 3.085 | V3 (Br p 76% and Cl p 21%) | C1 (Ti d 89%) | 0.0096, 0.0005, 0.0031 | 0.0078 | 0.0004 | 0.0025 | weak |
| 3.122 | V3 (Br p 76% and Cl p 21%) | C2 (Ti d 88%) | 0.0007, 0.0009, 0.0038 | 0.0006 | 0.0007 | 0.0031 | weak |
| 3.137 | V3 (Br p 76% and Cl p 21%) | C3 (Ti d 88%) | 0.0002, 0.0003, 0.0000 | 0.0002 | 0.0002 | 0.0000 | forbidden |
| 3.138 | V4 (Br p 63% and Cl p 35%) | C1 (Ti d 89%) | 0.0099, 0.0052, 0.0026 | 0.0081 | 0.0042 | 0.0022 | weak |

The lowest transition, at (0.333, 0, 0), goes from Br p 87% and Cl p 11% to Ti d 89%. It is weak, with f = 0.002 along z. None of the transitions listed is allowed.

#### The spectrum

These are rows of VASP's imaginary part, every 0.1 eV and then every 0.5, on the 3×2×2 mesh, from just under the gap, before any shift.

```
  frequency dependent IMAGINARY DIELECTRIC FUNCTION (independent particle, no local field effects) density-density
     E(ev)      X         Y         Z        XY        YZ        ZX
    2.700000    0.000000    0.000000    0.000000    0.000000    0.000000    0.000000
    2.800000    0.000000    0.000000    0.000000    0.000000    0.000000    0.000000
    2.900000    0.000000    0.000000    0.000000    0.000000    0.000000    0.000000
    3.000000    0.041821    0.016588    0.063831   -0.013737    0.023475   -0.001408
    3.100000    0.075448    0.010501    0.074924   -0.020726   -0.009419    0.003576
    3.200000    0.110651    0.034049    0.140226   -0.048546   -0.043797    0.063397
    3.300000    1.277614    1.800393    0.984154   -0.814596    0.177890    0.033854
    3.400000    2.461806    2.167387    1.060185   -1.159484    0.160677    0.013140
    3.500000    2.072853    0.777504    1.767089   -0.336197    0.567332   -0.585646
    3.600000    4.075234    2.610631    2.871463   -0.838316    0.879963   -0.135093
    3.700000    2.198576    2.409902    3.848549   -0.303627    0.603600   -0.116223
    3.800000    1.543711    1.130506    2.692209   -0.240128   -0.084996   -0.381624
    3.900000    1.475762    0.961762    1.216797    0.143561    0.080984    0.064562
    4.000000    1.612111    2.104586    1.840454   -0.200135    0.310052   -0.266445
    4.100000    3.363655    2.120422    1.630521   -0.272816    0.057640    0.199977
    4.200000    2.608866    2.965998    2.681505    0.159946    0.821604    0.378115
    4.300000    2.585231    3.969649    2.665184   -0.437520   -0.707917   -0.179233
    4.400000    3.028629    4.150172    3.948723    0.771921    0.575424    0.159085
    4.500000    1.779221    2.004118    1.774378    0.293920    0.164569    0.026686
    4.600000    1.944213    2.046566    1.715127    0.171319   -0.047628    0.059627
    4.700000    1.570053    1.653212    1.699209    0.152125   -0.182854   -0.036814
    4.800000    1.669346    2.108858    1.775613   -0.000381   -0.188685    0.102307
    4.900000    1.721906    2.009604    2.123458    0.559923   -0.027411    0.086672
    5.000000    1.582548    2.259187    1.783407    0.259277   -0.311193    0.075108
    5.100000    1.855026    2.261510    1.626067   -0.063072   -0.176571   -0.125423
    5.200000    1.500467    2.273415    1.387990   -0.245705   -0.314850    0.124762
    5.300000    1.745753    1.888740    1.272857   -0.360373   -0.061284    0.184863
    5.400000    1.399634    1.904510    1.278296   -0.189598    0.119920   -0.053500
    5.500000    3.313878    4.228528    3.084540   -0.066838    0.841217   -0.315168
    5.600000    2.028821    1.710193    2.005651   -0.097269    0.286472   -0.183494
    5.700000    1.706614    1.841000    2.486178   -0.004955    0.953156    0.035210
    5.800000    2.071898    1.968640    2.422461   -0.449250    0.414777    0.097137
    5.900000    3.316066    1.570077    1.938696   -0.783118    0.004977    0.004839
    6.000000    1.335922    1.027524    1.340313    0.109384   -0.096586   -0.148844
    6.100000    1.295078    1.097660    1.395084   -0.121696   -0.019405    0.124057
    6.200000    1.487013    1.166896    1.516909    0.397436    0.072601    0.308713
    6.300000    1.393116    1.691417    0.980903    0.434663    0.108258    0.178019
    6.400000    1.271163    1.839426    1.605351    0.359735   -0.112215    0.315354
    6.500000    1.475494    2.093675    1.651602    0.316279   -0.329848    0.411836
    6.600000    1.664020    2.021423    2.515431    0.235643   -0.126665   -0.104778
    6.700000    1.262824    2.628388    2.994176    0.182153   -0.602696   -0.154502
    6.800000    2.115771    2.326623    2.847659    0.865711   -0.832090   -0.057474
    6.900000    2.313343    2.863414    5.079164    0.515464   -0.202174   -0.340214
    7.000000    2.085436    1.376898    2.275678    0.060815    0.195748    0.238572
    7.100000    1.265593    1.856983    1.554773    0.289252   -0.541326   -0.227108
    7.200000    0.802214    0.721966    1.301645   -0.000565    0.133901   -0.045927
    7.300000    0.569035    0.650197    0.844897    0.100692    0.021707    0.053293
    7.400000    0.504036    0.515176    0.686507    0.102348    0.011212    0.062500
    7.500000    0.865785    0.699967    0.659095    0.210754    0.077775   -0.038088
    7.600000    0.986771    0.891845    0.871067    0.195291   -0.100307   -0.197666
    7.700000    1.104103    0.947336    1.084501    0.077036    0.007913   -0.009092
    7.800000    1.277599    1.050454    1.070533    0.004404    0.127394    0.004453
    7.900000    1.233129    1.174975    1.261940   -0.155935   -0.018650    0.064889
    8.000000    1.240891    1.414845    1.681446   -0.154047    0.078189    0.046624
    8.100000    1.291429    1.469043    1.790009   -0.248920    0.204109    0.006844
    8.200000    1.463495    1.742109    1.744848   -0.270707    0.155887    0.173716
    8.300000    1.514297    1.790861    1.789541   -0.299034    0.106757    0.178733
    8.400000    1.828131    1.891394    1.713329   -0.221083    0.206991    0.021562
    8.500000    1.991451    1.692002    1.892983   -0.024962    0.075591    0.115225
    8.600000    2.005692    1.818456    2.077508   -0.084070   -0.137781    0.112592
    8.700000    2.126715    2.096835    1.901946   -0.315251   -0.021257   -0.033774
    8.800000    2.089494    1.975539    1.724604   -0.066359   -0.045710   -0.093204
    8.900000    2.117907    2.113694    1.942022   -0.245463   -0.027170   -0.074049
    9.000000    2.122411    1.847821    2.013184   -0.027900    0.012327    0.104400
    9.100000    2.159221    1.933199    1.990434   -0.066428    0.147069    0.209990
    9.200000    2.366748    2.049609    2.170673   -0.124402    0.158976    0.297888
    9.300000    2.505100    2.504592    2.426972    0.026022    0.253683    0.081101
    9.400000    2.467225    2.196136    2.568883   -0.017449    0.255672    0.079071
    9.500000    2.464263    2.310813    2.545015   -0.043619    0.045582    0.241027
    9.600000    2.465820    2.796582    2.985766    0.139418   -0.060245    0.051675
    9.700000    2.428238    3.010219    3.399620    0.006735   -0.134418    0.130655
    9.800000    3.124971    3.123618    3.673749    0.194044    0.246193    0.318840
    9.900000    2.938620    2.716075    2.663938    0.031000   -0.090161    0.102560
   10.000000    3.310805    3.118935    2.549359   -0.127858   -0.081903   -0.079881
   10.100000    4.254623    3.063251    3.149507   -0.279783    0.037982   -0.747277
   10.200000    3.050506    3.238955    2.683129   -0.293910    0.199892   -0.064305
   10.300000    3.968195    3.868484    3.019039   -0.210570    0.113934   -0.099926
   10.400000    2.969379    3.329094    2.986888   -0.150434    0.048309    0.066690
   10.500000    3.180297    3.396590    3.111182   -0.024276   -0.135827   -0.020767
   10.600000    3.335166    3.418361    3.185775   -0.200668   -0.163090    0.131425
   10.700000    3.135708    3.410304    3.086756   -0.286134    0.035032   -0.039916
   10.800000    3.533697    3.595333    3.177337   -0.016038    0.064216   -0.074170
   10.900000    3.976590    3.895666    3.478167   -0.110834   -0.321367   -0.082557
   11.000000    3.391281    3.345548    3.346317   -0.034304    0.022401    0.180743
   11.100000    3.319794    3.461375    3.516548    0.035953   -0.259111   -0.185195
   11.200000    3.335270    3.156713    3.431093    0.061696    0.029243   -0.089464
   11.300000    3.165374    3.384196    3.210088   -0.070038   -0.173983   -0.110040
   11.400000    3.471597    3.335419    3.414249    0.180115    0.016619   -0.237605
   11.500000    2.977446    3.000674    2.658172   -0.035166    0.127267    0.068139
   11.600000    3.249431    2.811702    3.115675   -0.012692    0.028192    0.224969
   11.700000    3.355606    3.017484    3.397024    0.011963    0.146133    0.018363
   11.800000    3.449462    3.266262    3.322471   -0.241681    0.056335    0.115325
   11.900000    3.176885    3.321478    3.109847   -0.095952   -0.042008    0.009377
   12.000000    3.159219    3.210358    3.170685   -0.187729   -0.005227   -0.017329
   12.100000    3.542506    3.392522    3.310585   -0.068017   -0.041485    0.053869
   12.200000    3.549335    3.126799    3.287904    0.223897    0.034600   -0.063978
   12.300000    3.298081    3.266890    3.089912    0.189811   -0.059892    0.033473
   12.400000    3.060111    3.497640    3.283580    0.007443    0.016339   -0.087383
   12.500000    3.019872    3.247395    3.099512    0.068051   -0.131907    0.044304
   12.600000    3.067317    3.107162    3.050322    0.120044   -0.031455   -0.027852
   12.700000    2.897848    3.442994    3.182713   -0.004461   -0.063300   -0.043523
   12.800000    3.146760    3.046634    3.121898    0.111558    0.052140   -0.020705
   12.900000    2.776191    3.062872    3.495821    0.077470    0.135149   -0.158432
   13.000000    2.804242    2.769133    3.193643    0.155263    0.097770   -0.170174
   13.500000    2.499753    2.721673    2.723411    0.036720   -0.024318   -0.015469
   14.000000    2.002693    2.259543    2.358214   -0.091444    0.150822   -0.021886
   14.500000    1.888339    1.932096    1.669499    0.057853   -0.001436    0.029266
   15.000000    1.561883    1.574544    1.620450   -0.057236    0.029353   -0.009917
   15.500000    1.501561    1.445955    1.470221    0.031885   -0.048099   -0.012899
   16.000000    1.202459    1.227989    1.273217   -0.007183   -0.021156   -0.036576
   16.500000    1.326393    1.397342    1.500823    0.073130    0.045474   -0.086749
   17.000000    1.115893    1.108825    1.087441   -0.032047   -0.007035    0.009951
   17.500000    1.036868    1.003784    1.076110    0.032944   -0.033339    0.035581
   18.000000    0.983464    0.925133    0.879508   -0.027275   -0.004568   -0.021714
   18.500000    0.812381    0.883156    0.938350    0.005887    0.004660   -0.029189
   19.000000    0.766447    0.718920    0.718337    0.013818    0.014056    0.015893
   19.500000    0.683626    0.765723    0.674230    0.000528   -0.014214    0.016837
   20.000000    0.564241    0.574717    0.578987    0.002336    0.008943    0.004025
   20.500000    0.451747    0.513107    0.501286   -0.006597    0.017130    0.011432
   21.000000    0.382741    0.409120    0.388453   -0.012124    0.003427    0.011623
   21.500000    0.370649    0.354310    0.362424    0.001267   -0.005328    0.011658
   22.000000    0.326965    0.334599    0.332713   -0.001153   -0.006499   -0.006942
   22.500000    0.311707    0.296244    0.301702   -0.001397   -0.004544    0.000976
   23.000000    0.267796    0.272333    0.280327   -0.005684   -0.011863   -0.007060
   23.500000    0.256299    0.253116    0.251750    0.005117   -0.002726   -0.003343
   24.000000    0.220609    0.208838    0.219069    0.009741    0.000883    0.000526
```

Every transition under 30 eV was moved up by the 0.925 eV that brings the gap to HSE06's, with its dipole kept, and ε₁ was found again. That takes the mean static permittivity from 3.39 to 3.13, with principal values from 3.04 to 3.22.

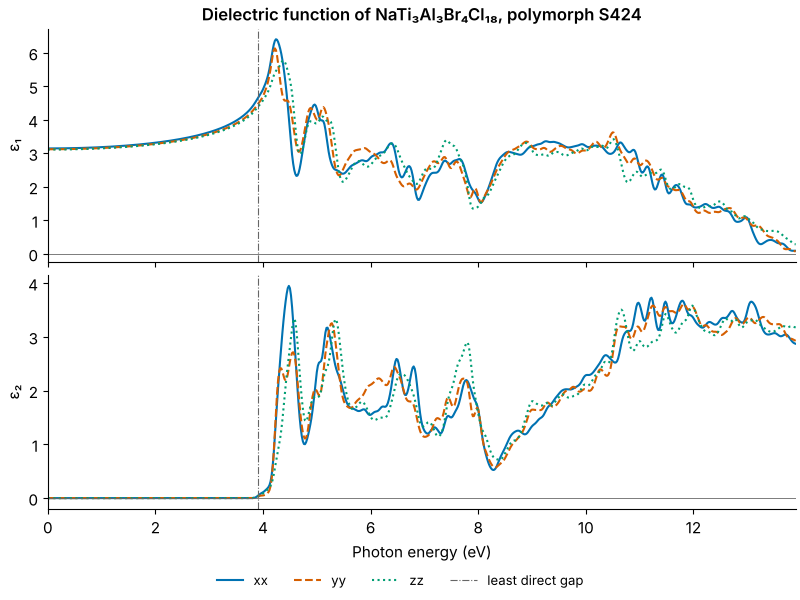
The real (top) and imaginary (bottom) diagonal parts of the dielectric tensor from independent transitions in r²SCAN+rVV10, moved up by 0.93 eV to HSE06's gap, smoothed by 0.05 eV.

The table gives the tensor that results, in the axes above, each value as a mean over 0.02 eV. The complex index is n + ik = √ε, the absorption coefficient is α = 4πk/λ, and the reflectance face on is |(√ε − 1)/(√ε + 1)|². In the table n, k and α are those of the mean of the tensor's diagonal, and R is the mean over its three principal polarisations.

| Energy (eV) | ε₁ xx | ε₁ yy | ε₁ zz | ε₁ xy | ε₁ xz | ε₁ yz | ε₂ xx | ε₂ yy | ε₂ zz | ε₂ xy | ε₂ xz | ε₂ yz | n | k | α (1/µm) | R (%) |
| --- | --- | --- | --- | --- | --- | --- | --- | --- | --- | --- | --- | --- | --- | --- | --- | --- |
| 0.0 | 3.14 | 3.12 | 3.11 | -0.07 | -0.01 | 0.05 | 0.00 | 0.00 | 0.00 | 0.00 | 0.00 | 0.00 | 1.768 | 0.000 | 0.00 | 7.7 |
| 0.5 | 3.15 | 3.13 | 3.12 | -0.07 | -0.01 | 0.06 | 0.00 | 0.00 | 0.00 | 0.00 | 0.00 | 0.00 | 1.770 | 0.000 | 0.00 | 7.7 |
| 1.0 | 3.18 | 3.16 | 3.15 | -0.07 | -0.01 | 0.06 | 0.00 | 0.00 | 0.00 | 0.00 | 0.00 | 0.00 | 1.778 | 0.000 | 0.00 | 7.8 |
| 1.5 | 3.23 | 3.21 | 3.20 | -0.08 | -0.01 | 0.06 | 0.00 | 0.00 | 0.00 | 0.00 | 0.00 | 0.00 | 1.792 | 0.000 | 0.00 | 8.0 |
| 2.0 | 3.32 | 3.28 | 3.27 | -0.09 | -0.02 | 0.07 | 0.00 | 0.00 | 0.00 | 0.00 | 0.00 | 0.00 | 1.814 | 0.000 | 0.00 | 8.4 |
| 2.5 | 3.44 | 3.40 | 3.38 | -0.10 | -0.02 | 0.08 | 0.00 | 0.00 | 0.00 | 0.00 | 0.00 | 0.00 | 1.845 | 0.000 | 0.00 | 8.8 |
| 3.0 | 3.63 | 3.58 | 3.55 | -0.13 | -0.03 | 0.10 | 0.00 | 0.00 | 0.00 | 0.00 | 0.00 | 0.00 | 1.894 | 0.000 | 0.00 | 9.5 |
| 3.1 | 3.68 | 3.62 | 3.60 | -0.14 | -0.03 | 0.11 | 0.00 | 0.00 | 0.00 | 0.00 | 0.00 | 0.00 | 1.907 | 0.000 | 0.00 | 9.7 |
| 3.2 | 3.74 | 3.68 | 3.65 | -0.15 | -0.03 | 0.12 | 0.00 | 0.00 | 0.00 | 0.00 | 0.00 | 0.00 | 1.921 | 0.000 | 0.00 | 9.9 |
| 3.3 | 3.81 | 3.74 | 3.71 | -0.16 | -0.03 | 0.13 | 0.00 | 0.00 | 0.00 | 0.00 | 0.00 | 0.00 | 1.937 | 0.000 | 0.00 | 10.2 |
| 3.4 | 3.88 | 3.81 | 3.77 | -0.18 | -0.04 | 0.14 | 0.00 | 0.00 | 0.00 | 0.00 | 0.00 | 0.00 | 1.955 | 0.000 | 0.00 | 10.4 |
| 3.5 | 3.97 | 3.89 | 3.85 | -0.20 | -0.04 | 0.15 | 0.00 | 0.00 | 0.00 | 0.00 | 0.00 | 0.00 | 1.975 | 0.000 | 0.00 | 10.7 |
| 3.6 | 4.08 | 3.98 | 3.94 | -0.22 | -0.05 | 0.17 | 0.00 | 0.00 | 0.00 | 0.00 | 0.00 | 0.00 | 2.000 | 0.000 | 0.00 | 11.1 |
| 3.7 | 4.21 | 4.10 | 4.04 | -0.25 | -0.05 | 0.19 | 0.00 | 0.00 | 0.00 | 0.00 | 0.00 | 0.00 | 2.029 | 0.000 | 0.00 | 11.5 |
| 3.8 | 4.38 | 4.25 | 4.18 | -0.30 | -0.06 | 0.22 | 0.00 | 0.00 | 0.00 | 0.00 | 0.00 | 0.00 | 2.066 | 0.000 | 0.00 | 12.1 |
| 3.9 | 4.65 | 4.47 | 4.40 | -0.40 | -0.09 | 0.29 | 0.00 | 0.00 | 0.00 | 0.00 | 0.00 | 0.00 | 2.122 | 0.000 | 0.00 | 12.9 |
| 4.0 | 4.86 | 4.66 | 4.56 | -0.43 | -0.03 | 0.27 | 0.05 | 0.02 | 0.05 | -0.02 | -0.02 | 0.01 | 2.167 | 0.009 | 0.35 | 13.5 |
| 4.1 | 5.26 | 5.09 | 4.82 | -0.56 | -0.13 | 0.45 | 0.24 | 0.15 | 0.15 | -0.13 | 0.03 | 0.01 | 2.250 | 0.040 | 1.67 | 14.7 |
| 4.2 | 6.49 | 6.35 | 5.41 | -1.18 | -0.33 | 0.76 | 0.53 | 0.27 | 0.21 | -0.18 | -0.03 | 0.00 | 2.468 | 0.068 | 2.90 | 17.7 |
| 4.3 | 6.29 | 5.22 | 5.47 | -0.33 | 0.24 | 0.18 | 2.43 | 2.47 | 0.83 | -1.79 | -0.54 | 0.80 | 2.412 | 0.396 | 17.27 | 18.8 |
| 4.4 | 4.78 | 3.90 | 6.00 | 0.46 | 0.20 | -0.31 | 3.92 | 1.91 | 1.98 | -0.77 | -0.01 | 0.47 | 2.284 | 0.570 | 25.42 | 18.2 |
| 4.5 | 3.96 | 4.72 | 5.27 | 0.33 | -0.04 | 0.25 | 4.44 | 2.79 | 2.19 | -0.97 | 0.01 | 0.61 | 2.265 | 0.693 | 31.61 | 19.4 |
| 4.6 | 2.28 | 3.15 | 3.67 | 0.65 | -0.15 | -0.36 | 3.19 | 3.10 | 4.09 | -0.69 | 0.17 | 1.15 | 1.954 | 0.885 | 41.26 | 18.5 |
| 4.7 | 2.72 | 2.90 | 3.05 | 0.55 | -0.10 | -0.97 | 1.07 | 1.23 | 1.82 | 0.02 | 0.11 | 0.45 | 1.745 | 0.393 | 18.71 | 9.8 |
| 4.8 | 3.85 | 3.84 | 3.81 | 0.27 | -0.01 | -0.39 | 0.78 | 0.91 | 1.06 | 0.12 | -0.01 | 0.02 | 1.972 | 0.233 | 11.34 | 11.2 |
| 4.9 | 4.32 | 4.35 | 3.92 | -0.07 | -0.01 | -0.24 | 1.40 | 1.99 | 1.79 | -0.08 | 0.02 | 0.13 | 2.090 | 0.413 | 20.50 | 14.0 |
| 5.0 | 4.86 | 3.86 | 3.81 | 0.23 | 0.32 | -0.27 | 2.20 | 2.13 | 1.93 | -0.39 | -0.16 | -0.24 | 2.103 | 0.496 | 25.13 | 14.8 |
| 5.1 | 4.14 | 4.92 | 4.51 | -0.02 | -0.16 | 0.05 | 1.78 | 1.72 | 2.14 | -0.06 | 0.03 | -0.11 | 2.171 | 0.433 | 22.39 | 15.2 |
| 5.2 | 2.41 | 4.04 | 3.83 | 0.68 | -0.01 | -0.34 | 3.17 | 2.59 | 2.22 | -0.41 | -0.10 | -0.22 | 1.970 | 0.675 | 35.56 | 15.9 |
| 5.3 | 2.33 | 2.97 | 4.02 | 0.89 | 0.09 | 0.29 | 2.60 | 3.34 | 3.38 | -0.20 | 0.00 | 0.37 | 1.936 | 0.802 | 43.08 | 16.9 |
| 5.4 | 2.55 | 2.26 | 2.18 | 0.54 | 0.08 | -0.61 | 2.40 | 2.49 | 3.29 | 0.07 | -0.05 | 0.61 | 1.718 | 0.792 | 43.35 | 14.8 |
| 5.5 | 2.34 | 2.66 | 2.05 | 0.21 | 0.01 | -0.49 | 1.86 | 1.66 | 2.08 | 0.24 | -0.16 | 0.02 | 1.635 | 0.570 | 31.80 | 10.2 |
| 5.6 | 2.58 | 2.85 | 2.41 | 0.24 | 0.07 | -0.39 | 1.62 | 1.71 | 1.83 | 0.09 | -0.17 | 0.08 | 1.694 | 0.508 | 28.81 | 10.0 |
| 5.7 | 2.62 | 3.23 | 2.80 | 0.13 | 0.07 | -0.28 | 1.67 | 1.73 | 1.78 | 0.13 | -0.03 | -0.26 | 1.767 | 0.489 | 28.24 | 10.4 |
| 5.8 | 2.74 | 3.15 | 2.91 | 0.22 | 0.14 | -0.01 | 1.50 | 1.85 | 1.79 | 0.12 | -0.10 | -0.14 | 1.779 | 0.481 | 28.30 | 10.5 |
| 5.9 | 2.75 | 3.32 | 2.66 | -0.06 | 0.05 | -0.28 | 1.86 | 1.95 | 1.70 | 0.25 | 0.09 | -0.05 | 1.782 | 0.515 | 30.81 | 11.0 |
| 6.0 | 2.98 | 3.09 | 2.66 | -0.25 | -0.03 | 0.13 | 1.55 | 1.98 | 1.40 | -0.02 | -0.10 | -0.20 | 1.768 | 0.464 | 28.24 | 10.2 |
| 6.1 | 2.88 | 3.00 | 2.88 | -0.03 | 0.20 | 0.00 | 1.77 | 2.02 | 1.44 | -0.13 | -0.01 | -0.27 | 1.779 | 0.490 | 30.32 | 10.7 |
| 6.2 | 3.05 | 2.71 | 2.93 | -0.12 | 0.02 | 0.29 | 1.84 | 2.19 | 1.55 | -0.35 | 0.19 | -0.17 | 1.780 | 0.522 | 32.81 | 11.1 |
| 6.3 | 3.13 | 2.72 | 3.12 | -0.04 | -0.12 | 0.24 | 1.50 | 2.04 | 1.44 | -0.15 | 0.14 | 0.13 | 1.791 | 0.464 | 29.60 | 10.6 |
| 6.4 | 3.37 | 2.98 | 3.42 | 0.26 | -0.19 | 0.37 | 1.67 | 2.11 | 1.57 | -0.16 | -0.09 | 0.23 | 1.867 | 0.478 | 31.00 | 11.6 |
| 6.5 | 2.36 | 2.21 | 3.17 | 0.11 | -0.14 | 0.04 | 2.87 | 2.23 | 2.40 | -0.34 | -0.20 | 0.40 | 1.756 | 0.712 | 46.88 | 13.4 |
| 6.6 | 2.08 | 1.83 | 2.80 | 0.29 | 0.17 | -0.05 | 1.96 | 2.10 | 2.40 | -0.22 | -0.13 | 0.83 | 1.634 | 0.659 | 44.09 | 11.4 |
| 6.7 | 2.55 | 2.11 | 2.27 | 0.09 | 0.07 | -0.47 | 1.94 | 1.70 | 2.11 | -0.24 | 0.06 | 0.22 | 1.630 | 0.588 | 39.93 | 10.5 |
| 6.8 | 2.38 | 1.92 | 2.11 | 0.34 | -0.04 | -0.47 | 2.68 | 1.90 | 1.88 | -0.63 | -0.20 | 0.13 | 1.608 | 0.669 | 46.12 | 11.6 |
| 6.9 | 1.51 | 1.90 | 2.13 | 0.80 | 0.22 | -0.34 | 1.60 | 1.23 | 1.32 | 0.00 | -0.12 | -0.09 | 1.441 | 0.480 | 33.56 | 8.2 |
| 7.0 | 2.03 | 2.32 | 2.53 | 0.32 | 0.12 | -0.28 | 1.27 | 1.04 | 1.24 | 0.15 | 0.07 | -0.01 | 1.561 | 0.379 | 26.88 | 6.9 |
| 7.1 | 2.44 | 2.58 | 2.50 | 0.65 | 0.29 | -0.15 | 1.23 | 1.12 | 1.47 | 0.22 | -0.05 | -0.03 | 1.631 | 0.391 | 28.16 | 7.8 |
| 7.2 | 2.37 | 2.82 | 2.50 | 0.39 | 0.25 | -0.27 | 1.30 | 1.43 | 1.20 | 0.40 | 0.20 | -0.04 | 1.650 | 0.397 | 28.99 | 8.0 |
| 7.3 | 2.47 | 2.68 | 3.00 | 0.11 | 0.10 | -0.47 | 1.05 | 1.30 | 1.06 | 0.37 | 0.22 | -0.02 | 1.683 | 0.339 | 25.06 | 8.0 |
| 7.4 | 2.83 | 3.11 | 3.55 | 0.13 | 0.05 | -0.30 | 1.58 | 2.09 | 1.59 | 0.49 | 0.48 | -0.37 | 1.842 | 0.476 | 35.67 | 11.3 |
| 7.5 | 2.66 | 2.35 | 3.18 | -0.15 | -0.40 | -0.24 | 1.14 | 1.58 | 1.77 | 0.16 | -0.03 | -0.34 | 1.709 | 0.438 | 33.27 | 9.2 |
| 7.6 | 2.65 | 3.18 | 3.25 | 0.10 | -0.21 | -0.48 | 1.76 | 1.83 | 2.46 | 0.30 | -0.05 | -0.40 | 1.825 | 0.553 | 42.59 | 11.8 |
| 7.7 | 2.77 | 2.85 | 3.04 | 0.25 | -0.10 | -0.42 | 2.17 | 3.26 | 2.57 | 0.65 | -0.31 | -1.36 | 1.846 | 0.722 | 56.31 | 13.9 |
| 7.8 | 2.09 | 2.15 | 2.84 | 0.00 | -0.13 | 0.40 | 2.09 | 2.89 | 2.80 | 0.63 | -0.24 | -0.94 | 1.714 | 0.757 | 59.85 | 13.8 |
| 7.9 | 1.74 | 1.88 | 1.60 | -0.04 | -0.07 | 0.15 | 1.65 | 1.17 | 2.08 | 0.12 | 0.06 | 0.17 | 1.436 | 0.569 | 45.55 | 8.3 |
| 8.0 | 1.67 | 1.62 | 1.39 | 0.16 | -0.22 | 0.30 | 2.20 | 2.02 | 1.47 | 0.79 | -0.48 | -0.55 | 1.418 | 0.669 | 54.27 | 9.9 |
| 8.1 | 1.65 | 1.75 | 1.84 | -0.23 | 0.09 | 0.33 | 0.92 | 0.89 | 1.12 | 0.19 | -0.12 | 0.02 | 1.369 | 0.356 | 29.26 | 4.9 |
| 8.2 | 2.03 | 1.97 | 1.79 | -0.27 | 0.17 | 0.16 | 0.56 | 0.61 | 0.86 | 0.14 | 0.04 | 0.01 | 1.410 | 0.240 | 19.95 | 4.1 |
| 8.3 | 2.50 | 2.33 | 2.15 | -0.16 | 0.03 | 0.12 | 0.44 | 0.50 | 0.68 | 0.09 | 0.04 | -0.02 | 1.534 | 0.176 | 14.78 | 5.0 |
| 8.4 | 2.89 | 2.66 | 2.42 | -0.12 | -0.02 | 0.13 | 0.78 | 0.70 | 0.68 | 0.19 | 0.03 | 0.03 | 1.645 | 0.219 | 18.61 | 6.6 |
| 8.5 | 3.02 | 2.99 | 2.79 | -0.21 | -0.04 | 0.09 | 0.88 | 0.75 | 0.88 | 0.17 | -0.16 | -0.08 | 1.730 | 0.242 | 20.82 | 7.9 |
| 8.6 | 3.03 | 3.12 | 2.99 | -0.36 | 0.13 | 0.13 | 1.22 | 1.05 | 1.06 | 0.12 | -0.12 | 0.06 | 1.774 | 0.313 | 27.32 | 9.0 |
| 8.7 | 2.99 | 3.15 | 3.01 | -0.31 | 0.16 | 0.22 | 1.17 | 1.05 | 0.97 | -0.02 | 0.00 | 0.03 | 1.773 | 0.300 | 26.44 | 8.8 |
| 8.8 | 2.93 | 3.21 | 3.24 | -0.37 | 0.23 | 0.04 | 1.26 | 1.20 | 1.21 | -0.12 | -0.08 | 0.08 | 1.800 | 0.339 | 30.25 | 9.5 |
| 8.9 | 3.13 | 3.38 | 3.35 | -0.26 | 0.10 | 0.20 | 1.19 | 1.47 | 1.54 | -0.15 | 0.06 | 0.07 | 1.851 | 0.377 | 34.01 | 10.5 |
| 9.0 | 3.21 | 3.09 | 3.02 | -0.22 | 0.18 | 0.03 | 1.44 | 1.77 | 1.89 | -0.27 | 0.03 | 0.23 | 1.823 | 0.466 | 42.48 | 10.9 |
| 9.1 | 3.35 | 3.19 | 3.02 | -0.12 | 0.21 | -0.04 | 1.45 | 1.77 | 1.84 | -0.32 | 0.13 | 0.06 | 1.842 | 0.458 | 42.22 | 11.1 |
| 9.2 | 3.30 | 3.21 | 2.98 | 0.00 | -0.02 | 0.03 | 1.39 | 1.53 | 1.60 | -0.27 | 0.20 | 0.11 | 1.826 | 0.413 | 38.52 | 10.5 |
| 9.3 | 3.33 | 3.04 | 2.83 | 0.15 | 0.01 | -0.11 | 1.74 | 1.77 | 1.81 | -0.18 | -0.01 | 0.25 | 1.819 | 0.488 | 46.00 | 11.2 |
| 9.4 | 3.43 | 3.16 | 3.12 | 0.05 | 0.03 | -0.18 | 1.79 | 1.61 | 1.81 | 0.02 | 0.10 | 0.07 | 1.858 | 0.467 | 44.54 | 11.4 |
| 9.5 | 3.35 | 3.21 | 3.13 | -0.03 | 0.01 | -0.17 | 1.90 | 1.68 | 1.81 | -0.08 | 0.12 | -0.08 | 1.861 | 0.482 | 46.43 | 11.6 |
| 9.6 | 3.26 | 3.22 | 2.91 | -0.10 | -0.05 | -0.03 | 1.94 | 1.97 | 1.87 | -0.21 | -0.06 | -0.10 | 1.844 | 0.522 | 50.80 | 11.8 |
| 9.7 | 3.21 | 3.11 | 2.93 | 0.13 | 0.09 | -0.02 | 1.96 | 1.84 | 1.79 | -0.06 | -0.12 | -0.08 | 1.829 | 0.509 | 50.07 | 11.5 |
| 9.8 | 3.22 | 3.00 | 3.02 | 0.07 | 0.06 | 0.07 | 2.06 | 2.09 | 1.90 | -0.19 | -0.01 | -0.06 | 1.839 | 0.548 | 54.46 | 12.0 |
| 9.9 | 3.26 | 3.10 | 3.19 | 0.30 | 0.31 | 0.19 | 2.04 | 1.92 | 1.93 | -0.15 | 0.03 | -0.03 | 1.861 | 0.527 | 52.88 | 12.1 |
| 10.0 | 3.15 | 3.07 | 2.98 | 0.08 | 0.13 | 0.02 | 2.40 | 2.10 | 2.13 | 0.07 | 0.36 | 0.28 | 1.850 | 0.598 | 60.57 | 12.7 |
| 10.1 | 3.24 | 3.25 | 3.20 | 0.09 | -0.04 | -0.02 | 2.29 | 1.93 | 2.14 | -0.10 | 0.28 | 0.05 | 1.884 | 0.563 | 57.64 | 12.8 |
| 10.2 | 3.27 | 3.46 | 3.18 | 0.21 | -0.19 | 0.08 | 2.48 | 2.27 | 2.37 | 0.02 | 0.26 | 0.17 | 1.920 | 0.618 | 63.86 | 13.8 |
| 10.3 | 3.31 | 3.13 | 3.44 | 0.09 | -0.02 | -0.28 | 2.65 | 2.45 | 2.42 | 0.10 | 0.03 | 0.28 | 1.927 | 0.650 | 67.81 | 14.3 |
| 10.4 | 2.95 | 3.30 | 3.11 | 0.06 | -0.06 | -0.21 | 2.73 | 2.18 | 2.42 | -0.05 | 0.22 | -0.02 | 1.882 | 0.649 | 68.42 | 13.8 |
| 10.5 | 2.99 | 3.79 | 3.59 | 0.21 | -0.27 | -0.27 | 2.61 | 2.69 | 2.79 | 0.21 | 0.12 | -0.09 | 1.980 | 0.681 | 72.42 | 15.3 |
| 10.6 | 3.17 | 2.91 | 2.93 | -0.09 | 0.01 | 0.03 | 2.35 | 3.21 | 3.32 | 0.20 | -0.04 | -0.15 | 1.900 | 0.779 | 83.72 | 15.8 |
| 10.7 | 3.10 | 2.84 | 2.27 | -0.28 | 0.07 | 0.35 | 3.00 | 2.99 | 3.39 | 0.24 | 0.32 | 0.00 | 1.857 | 0.842 | 91.26 | 16.5 |
| 10.8 | 2.87 | 2.35 | 2.01 | -0.39 | -0.14 | 0.05 | 3.26 | 2.99 | 2.90 | 0.20 | 0.03 | -0.26 | 1.774 | 0.859 | 94.08 | 16.0 |
| 10.9 | 3.27 | 2.95 | 2.36 | -0.12 | -0.32 | -0.02 | 3.17 | 3.06 | 2.76 | -0.07 | -0.04 | -0.14 | 1.871 | 0.800 | 88.43 | 15.8 |
| 11.0 | 2.67 | 2.43 | 2.36 | -0.40 | -0.22 | 0.34 | 3.50 | 3.09 | 2.97 | -0.06 | -0.21 | -0.16 | 1.807 | 0.882 | 98.35 | 16.6 |
| 11.1 | 2.55 | 2.91 | 2.36 | -0.19 | 0.06 | 0.15 | 3.05 | 3.22 | 2.82 | -0.28 | -0.12 | 0.23 | 1.818 | 0.834 | 93.79 | 15.8 |
| 11.2 | 2.53 | 2.77 | 2.46 | -0.03 | -0.06 | -0.07 | 3.72 | 3.49 | 2.85 | -0.06 | -0.12 | 0.21 | 1.846 | 0.908 | 103.03 | 17.2 |
| 11.3 | 1.83 | 2.22 | 2.42 | -0.24 | 0.21 | -0.26 | 3.09 | 3.58 | 2.94 | -0.15 | -0.06 | 0.14 | 1.736 | 0.923 | 105.72 | 16.9 |
| 11.4 | 2.45 | 2.32 | 2.54 | -0.19 | 0.07 | -0.36 | 3.06 | 3.18 | 3.05 | -0.08 | -0.02 | -0.07 | 1.786 | 0.867 | 100.19 | 16.2 |
| 11.5 | 1.34 | 1.78 | 1.87 | 0.32 | -0.30 | 0.19 | 3.81 | 3.49 | 3.58 | -0.47 | 0.34 | -0.26 | 1.681 | 1.079 | 125.72 | 19.6 |
| 11.6 | 1.93 | 1.98 | 1.94 | 0.13 | -0.11 | 0.14 | 3.29 | 3.67 | 3.20 | -0.39 | -0.01 | -0.14 | 1.711 | 0.990 | 116.44 | 17.8 |
| 11.7 | 2.10 | 1.99 | 2.10 | 0.25 | -0.12 | -0.02 | 3.56 | 3.35 | 3.03 | -0.02 | -0.05 | -0.03 | 1.727 | 0.959 | 113.73 | 17.4 |
| 11.8 | 1.74 | 1.95 | 2.05 | 0.00 | 0.07 | -0.28 | 3.66 | 3.64 | 3.16 | -0.01 | -0.11 | -0.16 | 1.716 | 1.016 | 121.45 | 18.4 |
| 11.9 | 1.59 | 1.57 | 2.09 | 0.26 | 0.14 | 0.01 | 3.24 | 3.37 | 3.24 | -0.11 | 0.08 | -0.02 | 1.654 | 0.993 | 119.76 | 17.7 |
| 12.0 | 1.31 | 1.18 | 1.42 | 0.19 | -0.25 | -0.01 | 3.33 | 3.72 | 3.60 | 0.09 | 0.16 | -0.10 | 1.594 | 1.113 | 135.40 | 20.0 |
| 12.1 | 1.42 | 1.11 | 1.42 | 0.10 | -0.18 | 0.10 | 3.20 | 3.42 | 3.26 | 0.06 | -0.12 | -0.10 | 1.559 | 1.056 | 129.46 | 18.7 |
| 12.2 | 1.57 | 1.41 | 1.46 | 0.01 | -0.04 | 0.12 | 3.18 | 3.20 | 2.94 | -0.08 | -0.15 | -0.10 | 1.568 | 0.991 | 122.49 | 17.2 |
| 12.3 | 1.42 | 1.25 | 1.50 | 0.10 | -0.02 | 0.24 | 3.29 | 3.09 | 3.10 | 0.05 | -0.14 | 0.06 | 1.556 | 1.015 | 126.56 | 17.8 |
| 12.4 | 1.35 | 1.31 | 1.43 | 0.06 | 0.10 | 0.06 | 3.29 | 3.10 | 3.04 | -0.06 | 0.01 | 0.11 | 1.547 | 1.015 | 127.59 | 17.7 |
| 12.5 | 1.47 | 1.20 | 1.56 | 0.04 | 0.16 | 0.01 | 3.39 | 2.97 | 3.10 | 0.04 | 0.08 | 0.00 | 1.560 | 1.012 | 128.19 | 17.7 |
| 12.6 | 1.34 | 1.29 | 1.37 | -0.07 | -0.11 | 0.03 | 3.35 | 3.13 | 3.39 | 0.05 | 0.06 | 0.10 | 1.563 | 1.052 | 134.38 | 18.6 |
| 12.7 | 1.20 | 1.40 | 1.30 | -0.12 | 0.14 | 0.07 | 3.53 | 3.25 | 3.23 | -0.24 | -0.01 | -0.07 | 1.563 | 1.068 | 137.46 | 18.9 |
| 12.8 | 0.92 | 1.14 | 0.99 | 0.22 | 0.04 | -0.06 | 3.23 | 3.49 | 3.47 | -0.06 | 0.04 | -0.01 | 1.509 | 1.125 | 145.95 | 20.2 |
| 12.9 | 0.92 | 1.09 | 1.13 | 0.08 | -0.16 | -0.04 | 3.21 | 3.14 | 3.09 | -0.16 | 0.03 | -0.01 | 1.476 | 1.065 | 139.29 | 18.8 |
| 13.0 | 1.22 | 1.06 | 1.07 | 0.28 | -0.15 | 0.01 | 3.41 | 3.42 | 3.34 | -0.05 | -0.01 | -0.03 | 1.531 | 1.107 | 145.91 | 19.9 |
| 13.1 | 0.65 | 0.74 | 0.99 | 0.19 | 0.03 | 0.03 | 3.45 | 3.33 | 3.35 | 0.19 | -0.08 | 0.04 | 1.459 | 1.157 | 153.58 | 21.0 |
| 13.2 | 0.29 | 0.87 | 0.69 | 0.01 | 0.01 | -0.01 | 3.38 | 3.31 | 3.22 | 0.18 | 0.03 | 0.00 | 1.410 | 1.172 | 156.76 | 21.5 |
| 13.3 | 0.34 | 0.70 | 0.73 | 0.00 | -0.05 | -0.10 | 3.09 | 3.34 | 3.15 | 0.01 | -0.05 | -0.04 | 1.386 | 1.152 | 155.32 | 21.1 |
| 13.4 | 0.43 | 0.54 | 0.70 | 0.08 | -0.02 | 0.01 | 3.10 | 3.23 | 3.15 | -0.03 | -0.02 | -0.16 | 1.372 | 1.152 | 156.44 | 21.1 |
| 13.5 | 0.42 | 0.49 | 0.72 | 0.05 | -0.05 | 0.08 | 3.08 | 3.29 | 3.11 | 0.16 | -0.05 | 0.03 | 1.369 | 1.154 | 157.87 | 21.2 |
| 13.6 | 0.25 | 0.46 | 0.65 | 0.04 | 0.00 | 0.13 | 2.97 | 3.35 | 3.23 | -0.04 | -0.22 | -0.08 | 1.355 | 1.175 | 161.90 | 21.8 |
| 13.7 | 0.35 | 0.15 | 0.44 | 0.08 | 0.03 | 0.14 | 3.10 | 3.09 | 3.26 | 0.06 | -0.12 | -0.01 | 1.318 | 1.194 | 165.80 | 22.5 |
| 13.8 | 0.07 | 0.25 | 0.54 | 0.07 | 0.01 | 0.20 | 2.96 | 3.00 | 3.28 | 0.04 | -0.17 | -0.06 | 1.300 | 1.185 | 165.69 | 22.4 |
| 13.9 | 0.09 | 0.06 | 0.29 | 0.03 | 0.04 | 0.10 | 2.87 | 2.92 | 3.21 | 0.16 | -0.01 | 0.05 | 1.255 | 1.194 | 168.25 | 23.0 |
| 14.0 | -0.05 | 0.03 | 0.02 | -0.04 | 0.10 | 0.01 | 2.80 | 2.67 | 2.84 | 0.10 | -0.03 | 0.07 | 1.177 | 1.177 | 167.07 | 23.1 |
| 14.5 | 0.02 | -0.18 | -0.11 | -0.02 | -0.03 | 0.00 | 2.42 | 2.61 | 2.74 | -0.09 | 0.08 | 0.06 | 1.118 | 1.158 | 170.18 | 23.2 |
| 15.0 | -0.22 | -0.25 | -0.53 | 0.04 | -0.03 | -0.07 | 2.18 | 2.27 | 2.36 | 0.03 | 0.11 | -0.03 | 0.990 | 1.146 | 174.28 | 24.9 |
| 15.5 | -0.28 | -0.28 | -0.35 | 0.07 | -0.06 | -0.05 | 1.83 | 1.92 | 1.89 | 0.10 | -0.02 | -0.09 | 0.895 | 1.051 | 165.09 | 23.9 |
| 16.0 | -0.22 | -0.27 | -0.38 | 0.00 | -0.04 | -0.08 | 1.53 | 1.58 | 1.62 | 0.07 | -0.04 | -0.08 | 0.810 | 0.974 | 157.89 | 23.4 |
| 16.5 | -0.29 | -0.21 | -0.23 | -0.05 | -0.02 | -0.02 | 1.51 | 1.45 | 1.47 | 0.04 | 0.01 | -0.11 | 0.792 | 0.932 | 155.93 | 22.4 |
| 17.0 | -0.12 | -0.17 | -0.20 | -0.04 | 0.01 | 0.03 | 1.35 | 1.31 | 1.23 | 0.03 | -0.01 | -0.05 | 0.757 | 0.857 | 147.68 | 20.8 |
| 17.5 | -0.23 | -0.29 | -0.13 | -0.11 | 0.06 | 0.04 | 1.41 | 1.27 | 1.27 | 0.01 | 0.05 | -0.08 | 0.748 | 0.881 | 156.32 | 22.0 |
| 18.0 | 0.10 | 0.01 | 0.04 | -0.06 | -0.03 | 0.04 | 1.34 | 1.43 | 1.39 | -0.06 | -0.01 | 0.00 | 0.847 | 0.817 | 149.05 | 17.0 |
| 18.5 | -0.21 | -0.22 | -0.20 | -0.04 | 0.03 | 0.01 | 0.98 | 0.97 | 0.98 | -0.02 | -0.01 | 0.01 | 0.629 | 0.776 | 145.54 | 22.8 |
| 19.0 | -0.08 | -0.14 | -0.12 | -0.01 | 0.00 | -0.01 | 1.01 | 1.04 | 1.01 | -0.03 | -0.03 | 0.02 | 0.675 | 0.757 | 145.72 | 20.1 |
| 19.5 | -0.14 | -0.15 | -0.17 | -0.02 | 0.03 | 0.01 | 0.81 | 0.79 | 0.84 | -0.01 | 0.02 | 0.00 | 0.581 | 0.700 | 138.30 | 22.3 |
| 20.0 | -0.13 | -0.08 | -0.09 | 0.00 | -0.01 | 0.02 | 0.76 | 0.70 | 0.72 | -0.01 | 0.00 | -0.02 | 0.564 | 0.645 | 130.78 | 21.2 |
| 20.5 | -0.10 | -0.08 | -0.07 | 0.01 | -0.02 | 0.02 | 0.64 | 0.64 | 0.63 | 0.02 | 0.04 | 0.01 | 0.530 | 0.602 | 125.13 | 21.6 |
| 21.0 | -0.04 | -0.07 | -0.02 | 0.02 | 0.01 | -0.01 | 0.52 | 0.56 | 0.56 | 0.00 | 0.01 | 0.01 | 0.504 | 0.545 | 115.93 | 21.2 |
| 21.5 | 0.02 | -0.01 | 0.00 | 0.01 | 0.01 | 0.00 | 0.48 | 0.48 | 0.49 | 0.01 | 0.02 | 0.00 | 0.492 | 0.487 | 106.13 | 20.1 |
| 22.0 | 0.07 | 0.05 | 0.08 | 0.00 | -0.01 | -0.01 | 0.40 | 0.41 | 0.40 | 0.00 | 0.00 | 0.00 | 0.488 | 0.415 | 92.54 | 18.2 |
| 22.5 | 0.11 | 0.11 | 0.13 | -0.01 | 0.00 | -0.01 | 0.35 | 0.36 | 0.38 | -0.02 | 0.00 | 0.00 | 0.501 | 0.365 | 83.28 | 16.0 |
| 23.0 | 0.17 | 0.15 | 0.17 | -0.01 | 0.00 | -0.01 | 0.30 | 0.33 | 0.35 | 0.00 | 0.00 | 0.01 | 0.515 | 0.318 | 74.04 | 14.0 |
| 23.5 | 0.20 | 0.20 | 0.21 | 0.00 | 0.00 | 0.00 | 0.30 | 0.31 | 0.29 | 0.00 | 0.00 | 0.00 | 0.531 | 0.285 | 67.79 | 12.4 |
| 24.0 | 0.22 | 0.22 | 0.23 | 0.00 | -0.01 | -0.01 | 0.28 | 0.27 | 0.28 | 0.01 | -0.01 | 0.00 | 0.539 | 0.259 | 63.05 | 11.5 |
| 24.5 | 0.26 | 0.25 | 0.26 | 0.00 | 0.00 | 0.00 | 0.23 | 0.24 | 0.26 | 0.00 | -0.01 | 0.00 | 0.552 | 0.219 | 54.35 | 10.1 |
| 25.0 | 0.28 | 0.28 | 0.27 | 0.00 | -0.01 | 0.00 | 0.21 | 0.20 | 0.22 | 0.00 | -0.01 | 0.00 | 0.558 | 0.188 | 47.60 | 9.4 |

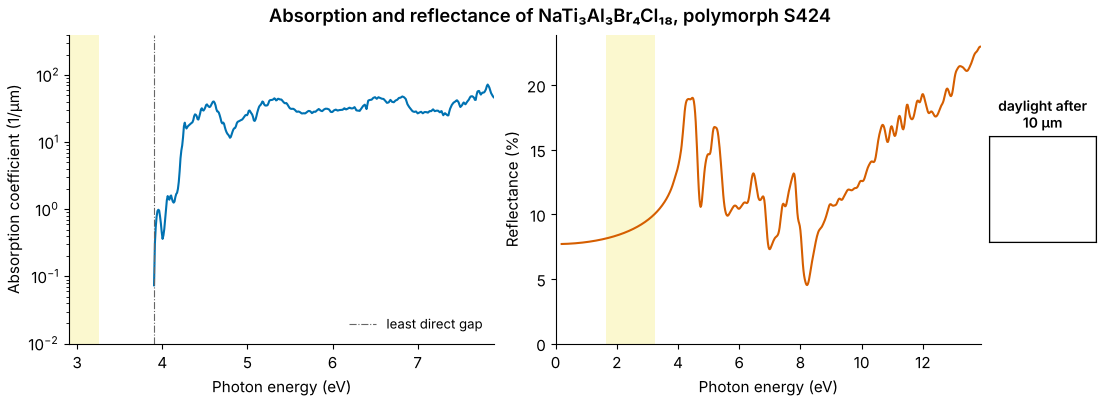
The absorption coefficient of the mean permittivity (left), and the reflectance face on as a mean over polarisations, smoothed by 0.05 eV (middle), moved up by 0.93 eV to HSE06's gap. Yellow marks the visible range. The square is the colour of daylight after 10 µm of the crystal, with no loss to reflection.

Daylight that has passed 10 µm of the crystal has the CIELAB coordinates L* 100, a* 0, b* 0, which is colourless. With no shift it has L* 100, a* -1, b* 2, which is colourless. Daylight and the eye are the CIE's standards, D65 and the observer of 1931. Excitons, which are left out, absorb below the gap, and so could colour it.

These are the most prominent peaks of the mean ε₂ between bands below 14 eV, after smoothing by 0.1 eV. The shares are those of the transitions within 0.25 eV of each, by the shells on which they start and end.

| Energy (eV) | ε₂ | Largest shares |
| --- | --- | --- |
| 4.52 | 2.81 | Br p → Ti d 49% and Cl p → Ti d 36% |
| 5.28 | 2.83 | Cl p → Ti d 47% and Br p → Ti d 32% |
| 6.50 | 2.23 | Cl p → Ti d 50%, Br p → Ti d 20% and Ti d → Ti d 9% |
| 7.74 | 2.25 | Cl p → Ti d 51% and Cl p → Cl p 9% |
| 11.88 | 3.47 | Cl p → Cl p 20% and Cl p → Al p 10% |

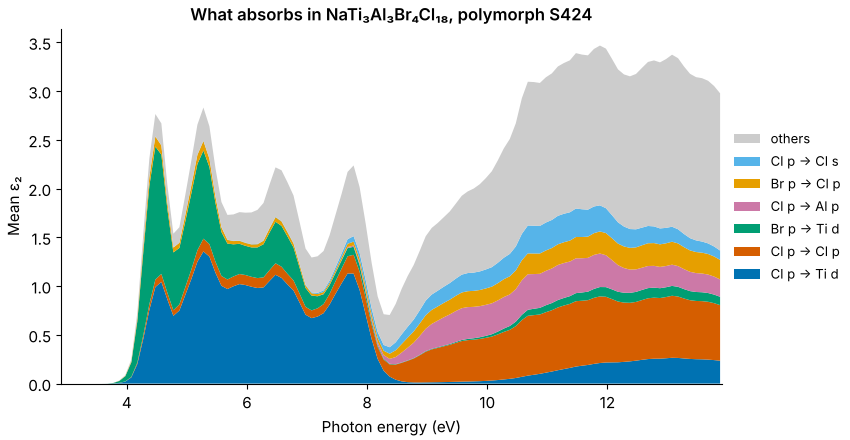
The mean ε₂, moved up by 0.93 eV to HSE06's gap, smoothed by 0.1 eV and split by the shells on which its transitions start and end. The shares are those at the coarser mesh's points, by the states' weights in the atoms' spheres.

#### Energy loss and films

A fast electron loses energy in proportion to −Im(1/ε), which peaks at a plasmon, where ε₁ passes through zero. A peak at which ε₁ stays far from zero comes from transitions between bands, and the main plasmon can lie above the range shown. Local fields, which are left out, move such peaks, and transitions above 30 eV count here only by their static part.

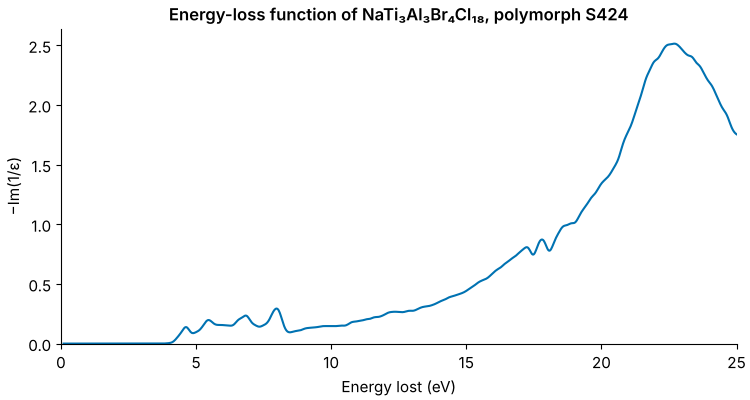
The loss function of the mean permittivity, as fast electrons would see it at small angles, moved up by 0.93 eV to HSE06's gap, smoothed by 0.1 eV.

| Peak (eV) | −Im(1/ε) | ε₁ there | ε₂ there |
| --- | --- | --- | --- |
| 22.70 | 2.51 | 0.13 | 0.35 |

A free-standing film of thickness d passes the share |(1 − r²) e^(iδ) / (1 − r² e^(2iδ))|² of the light, with r = (√ε − 1)/(√ε + 1) and δ = 2π √ε d/λ. The table gives it in %, for the mean permittivity.

| Wavelength (nm) | 50 nm | 200 nm | 1000 nm |
| --- | --- | --- | --- |
| 193 | 10.3 | 0.0 | 0.0 |
| 248 | 23.6 | 0.5 | 0.0 |
| 355 | 65.7 | 81.6 | 93.2 |
| 405 | 68.1 | 93.8 | 70.5 |
| 486 | 73.0 | 70.1 | 72.6 |
| 589 | 78.5 | 84.5 | 89.9 |
| 656 | 81.4 | 96.2 | 71.8 |
| 1064 | 91.4 | 78.4 | 77.2 |
| 1550 | 95.7 | 73.5 | 81.4 |
| 2500 | 98.3 | 82.0 | 74.7 |

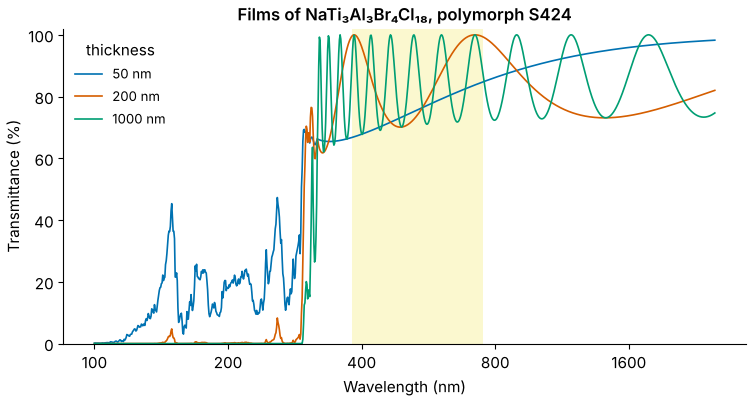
The transmittance of free-standing films of fine grains, with their interference fringes, moved up by 0.93 eV to HSE06's gap. Yellow marks the visible range.

#### Refractive index

Under the gap the principal indices are the roots of the tensor's eigenvalues, and the birefringence is the greatest less the least. The lattice's part, which lowers the index in the infrared, is left out.

| Wavelength (nm) | Least | Middle | Greatest | Mean | Birefringence |
| --- | --- | --- | --- | --- | --- |
| 355 | 1.914 | 1.962 | 2.043 | 1.973 | 0.129 |
| 405 | 1.858 | 1.894 | 1.952 | 1.901 | 0.094 |
| 486 | 1.815 | 1.844 | 1.889 | 1.849 | 0.074 |
| 589 | 1.789 | 1.815 | 1.853 | 1.819 | 0.064 |
| 656 | 1.780 | 1.804 | 1.840 | 1.808 | 0.061 |
| 1064 | 1.757 | 1.778 | 1.811 | 1.782 | 0.053 |
| 1550 | 1.750 | 1.771 | 1.802 | 1.774 | 0.051 |
| 2500 | 1.747 | 1.767 | 1.797 | 1.770 | 0.050 |
| 5000 | 1.745 | 1.765 | 1.795 | 1.768 | 0.050 |

The Abbe number is (n₅₈₉ − 1)/(n₄₈₆ − n₆₅₆) = 0.8191/0.04123 = 20. Infrared phonons and excitons, which are missing, would both lower it.

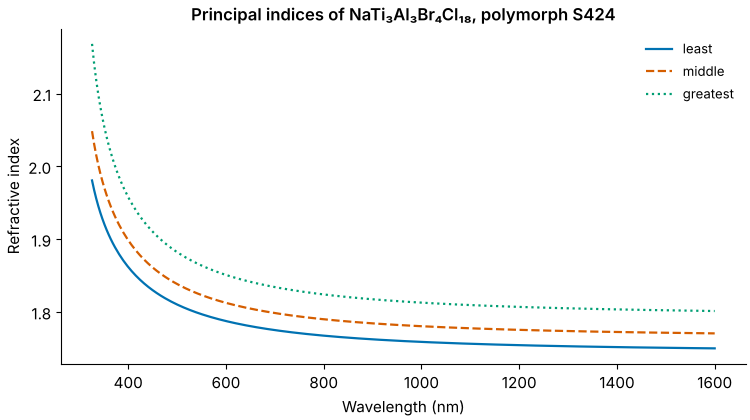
The three principal refractive indices where the crystal doesn't absorb by direct transitions, moved up by 0.93 eV to HSE06's gap. The lattice's part is left out.

Up to 2.93 eV the mean permittivity fits Sellmeier's form n² = 2.0992 + 1.0264 λ²/(λ² − 0.05276), with λ in µm, and misses by 3.0e-04 as a root mean square. From it come the group index, n − λ dn/dλ, and the dispersion of the group velocity, λ³/(2πc²) d²n/dλ². The lattice's part, which turns the dispersion negative in the infrared, is left out.

| Wavelength (nm) | Index | Group index | Dispersion (fs²/mm) |
| --- | --- | --- | --- |
| 486 | 1.850 | 2.055 | 715 |
| 589 | 1.819 | 1.939 | 455 |
| 656 | 1.808 | 1.898 | 369 |
| 1064 | 1.782 | 1.812 | 177 |
| 1550 | 1.774 | 1.788 | 112 |
| 2500 | 1.770 | 1.775 | 67 |

#### Excitons

The gap is indirect, so this is the exciton between the two band edges, and not the one that light makes directly. The band structure's run gave the edges' curvatures along x, y and z, as inverse masses in units of the free electron's: 0.058, 0.042, 0.005 for holes and 0.016, 0.189, 0.031 for electrons. Their means are 0.035 and 0.079, so the reduced mass is μ = 1/(0.035 + 0.079) = 8.798. With the electronic permittivity ε = 3.13, the hydrogen model binds an exciton by 13.606 eV × μ/ε² = 12255 meV, at a radius of 0.529 Å × ε/μ = 0.2 Å. That radius is under 8 Å, the least at which the model is trusted here, so the number only says that the exciton is tightly bound.

#### As a solar absorber

A film of thickness d with a mirror behind it absorbs the share 1 − exp(−2αd) of each energy in the standard spectrum AM1.5G (ASTM G173, 1000 W/m²), which gives its short-circuit current J. Its dark current is taken as the emission of a perfect absorber with its gap of 3.8965 eV, without spin–orbit coupling, at 300 K: J₀ = 2πq (kT)³ (x² + 2x + 2) exp(−x)/(h³c²) = 2.19e-59 mA/cm², with q the electron's charge and x the gap over kT. So a weak edge lowers the current, and isn't allowed to raise the open-circuit voltage, V = kT ln(J/J₀ + 1)/q. The efficiency is the greatest power on the diode's curve, J × V × the fill factor, over the sunlight's. All the sunlight above the gap would give 0.0 mA/cm² and 0.1%, which is Shockley and Queisser's limit. Defects, reflection and transport are left out.

| Thickness (nm) | J (mA/cm²) | Share of the light above the gap (%) | V (V) | Fill factor | Efficiency (%) |
| --- | --- | --- | --- | --- | --- |
| 50 | 0.00 | 6 | 3.328 | 0.955 | 0.0 |
| 100 | 0.00 | 11 | 3.345 | 0.955 | 0.0 |
| 200 | 0.01 | 21 | 3.361 | 0.955 | 0.0 |
| 500 | 0.01 | 43 | 3.379 | 0.955 | 0.0 |
| 1000 | 0.02 | 63 | 3.389 | 0.955 | 0.1 |
| 2000 | 0.02 | 79 | 3.395 | 0.956 | 0.1 |
| 5000 | 0.03 | 88 | 3.398 | 0.956 | 0.1 |

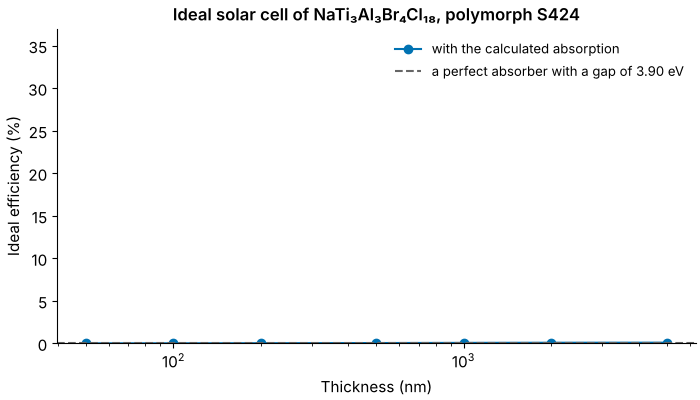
An ideal solar cell's efficiency against the film's thickness, with two passes of the light and a perfect absorber's dark current.

#### Error bars

Each value was found again from the coarser mesh's spectrum, and with the gap raised by its own error bar. Its error bar is the root of the sum of the two changes' squares. That covers the sampling of the Brillouin zone alone, and not along a₂ and a₃, where both meshes have the same count. The last column has each value with r²SCAN+rVV10's own gap, and so shows how much it hangs on the functional. Neither covers excitons, local fields or the lattice's motion.

|  | Finer mesh | Coarser mesh | Gap raised by its error bar | ± | With no shift |
| --- | --- | --- | --- | --- | --- |
| Mean electronic permittivity after the shift | 3.125 | 3.096 | 3.125 | 0.030 | 3.393 |
| Least principal permittivity | 3.043 | 3.021 | 3.043 | 0.023 | 3.288 |
| Greatest principal permittivity | 3.219 | 3.181 | 3.219 | 0.038 | 3.514 |
| Mean index at 589 nm | 1.8191 | 1.8096 | 1.8190 | 0.0095 | 1.9340 |
| Birefringence at 589 nm without local fields | 0.0640 | 0.0589 | 0.0640 | 0.0052 | 0.0951 |
| Abbe number | 19.9 | 20.1 | 19.9 | 0.2 | 10.4 |
| Energy at which absorption first reaches 1 per µm (eV) | 3.956 | 3.939 | 3.956 | 0.017 | 3.128 |
| Absorption 0.5 eV above the least direct gap (1/µm) | 24.69 | 24.55 | 24.68 | 0.14 | 19.39 |
| Absorption 1 eV above the least direct gap (1/µm) | 20.62 | 19.47 | 20.67 | 1.14 | 16.32 |
| Ideal solar efficiency of a 500 nm film (%) | 0.04 | 0.04 | 0.04 | 0.00 | 3.46 |
| Ideal solar efficiency of a 2 µm film (%) | 0.08 | 0.07 | 0.08 | 0.00 | 4.51 |
| Solar limit of a perfect absorber with the same gap (%) | 0.10 | 0.10 | 0.10 | 0.00 | 4.96 |
| Reflectance at 589 nm (%) | 8.44 | 8.30 | 8.44 | 0.14 | 10.13 |

The error bar of HSE06's gaps is the 0.0007 eV between its two meshes, and covers the mesh alone.

#### Limits

The shift rests on HSE06. Another hybrid can give another gap, which the error bars don't cover.

The exciton's radius is too small for the hydrogen model, so its binding is only a rough size.

Local fields differ between the axes, so they can change the birefringence by far more than its error bar here. A self-consistent response to a field includes them, and this spectrum doesn't.



Further known sources of error: the limited number of empty bands.

## Carrier masses

The bands are VASP's, in r²SCAN, with a Hubbard U where the polymorph has one.

### Carrier masses of NaTi3Al3Br4Cl18 (S424)

State S424 stands for the polymorph. Values are also given for S376, which has no share of its own.

### Ordering S424

#### The bands

The cell, in Å, is the one relaxed in r²SCAN+rVV10, with 58 atoms. Tensors below are in its Cartesian frame, directions in square brackets are the nearest short multiples of its vectors, within 8°, and k-points are fractions of its reciprocal vectors.

```
    9.5051    -0.0171    -0.0059
   -1.6996    13.0469     0.0058
   -2.7257    -2.0821    13.9137
```

The density was found in r²SCAN without spin–orbit coupling, in VASP, with plane waves to 500 eV on a 3×2×2 mesh. rVV10, which serves the forces, is left out.

VASP printed these iterations, with the energy, its change and the residuals:

```
       N       E                     dE             d eps       ncg     rms          rms(c)
DAV:   1    -0.563004770524E+03   -0.56300E+03   -0.95821E+00  6360   0.132E+01    0.685E+00
DAV:   2    -0.562860280870E+03    0.14449E+00   -0.13592E+00  7800   0.111E+01    0.516E+00
DAV:   3    -0.562642878825E+03    0.21740E+00   -0.28543E-01  7740   0.676E+00    0.343E+00
DAV:   4    -0.562636288307E+03    0.65905E-02   -0.14222E-01  7935   0.203E+00    0.552E-01
DAV:   5    -0.562636248805E+03    0.39502E-04   -0.38663E-02  7920   0.112E+00    0.529E-01
DAV:   6    -0.562633040564E+03    0.32082E-02   -0.44221E-03  7590   0.583E-01    0.334E-01
DAV:   7    -0.562632862029E+03    0.17854E-03   -0.21210E-03  7335   0.135E-01    0.137E-01
DAV:   8    -0.562632817708E+03    0.44321E-04   -0.11482E-04  3615   0.618E-02    0.680E-02
DAV:   9    -0.562632801803E+03    0.15904E-04   -0.10536E-04  2880   0.814E-02    0.123E-02
DAV:  10    -0.562632808253E+03   -0.64494E-05   -0.10598E-04  3120   0.865E-02
   1 F= -.56263281E+03 E0= -.56263281E+03  d E =-.206636E-33
```

Transport needs the bands' slopes within a few kT of each edge, which a uniform mesh smooths over where a valley is narrow. So the levels were found on a 6×4×4 mesh. No band bends sharply enough near an edge to need a finer spacing there. The mesh has 52 distinct k-points. 44 valence and 28 conduction bands come within 1.2 eV of the edges, and BoltzTraP2 fitted each by a Fourier series that reaches 103 Å in real space. The density, the levels and the fit took 3113 s on 60 CPUs (AMD EPYC).

These are the levels in eV that VASP returned at those k-points, beginning with the nearest to either edge. V1 is the highest valence level and C1 the lowest conduction level.

| k | V3 | V2 | V1 | C1 | C2 | C3 |
| --- | --- | --- | --- | --- | --- | --- |
| (0.5, 0, 0) | −0.9483 | −0.8768 | −0.8503 | 2.1305 | 2.1643 | 2.1752 |
| (0.333, 0, 0) | −0.9496 | −0.8789 | −0.8478 | 2.1309 | 2.1653 | 2.1770 |
| (0.5, 0, 0.25) | −0.9527 | −0.8783 | −0.8504 | 2.1316 | 2.1647 | 2.1751 |
| (0.333, 0.25, −0.25) | −0.9684 | −0.8729 | −0.8402 | 2.1413 | 2.1671 | 2.1757 |
| (0.167, 0, 0) | −0.9530 | −0.8763 | −0.8483 | 2.1317 | 2.1672 | 2.1808 |
| (0.333, 0.25, 0) | −0.9653 | −0.8708 | −0.8404 | 2.1405 | 2.1669 | 2.1756 |
| (0.333, 0, −0.25) | −0.9543 | −0.8804 | −0.8477 | 2.1319 | 2.1658 | 2.1769 |
| (0.333, 0, 0.25) | −0.9522 | −0.8802 | −0.8483 | 2.1320 | 2.1657 | 2.1771 |
| (0, 0, 0) | −0.9536 | −0.8726 | −0.8509 | 2.1322 | 2.1680 | 2.1827 |
| (0.333, 0.25, 0.5) | −0.9704 | −0.8740 | −0.8409 | 2.1425 | 2.1675 | 2.1758 |
| (0.333, 0.5, −0.25) | −0.9657 | −0.8627 | −0.8410 | 2.1599 | 2.1669 | 2.1722 |
| (0.333, 0.25, 0.25) | −0.9674 | −0.8719 | −0.8412 | 2.1417 | 2.1673 | 2.1757 |
| (0.5, 0, 0.5) | −0.9572 | −0.8798 | −0.8506 | 2.1327 | 2.1651 | 2.1751 |
| (0.167, 0, 0.25) | −0.9538 | −0.8772 | −0.8488 | 2.1328 | 2.1674 | 2.1810 |
| (0.167, 0, −0.25) | −0.9555 | −0.8777 | −0.8482 | 2.1328 | 2.1675 | 2.1808 |
| (0.333, 0.5, 0) | −0.9622 | −0.8607 | −0.8415 | 2.1593 | 2.1666 | 2.1715 |
| (0.5, 0.5, 0) | −0.9599 | −0.8509 | −0.8416 | 2.1593 | 2.1653 | 2.1712 |
| (0.333, 0, 0.5) | −0.9569 | −0.8817 | −0.8482 | 2.1331 | 2.1661 | 2.1770 |
| (0.333, 0.5, 0.5) | −0.9658 | −0.8643 | −0.8418 | 2.1607 | 2.1670 | 2.1733 |
| (0, 0, 0.25) | −0.9541 | −0.8735 | −0.8511 | 2.1333 | 2.1683 | 2.1828 |
| (0.167, 0.25, −0.25) | −0.9768 | −0.8801 | −0.8421 | 2.1421 | 2.1695 | 2.1788 |
| (0.5, 0.5, 0.25) | −0.9626 | −0.8521 | −0.8423 | 2.1600 | 2.1655 | 2.1720 |
| (0.167, 0.25, 0) | −0.9759 | −0.8782 | −0.8424 | 2.1412 | 2.1692 | 2.1787 |
| (0.333, 0.5, 0.25) | −0.9625 | −0.8623 | −0.8424 | 2.1601 | 2.1667 | 2.1725 |
| (0.167, 0, 0.5) | −0.9563 | −0.8786 | −0.8487 | 2.1339 | 2.1678 | 2.1809 |
| (0.167, 0.25, 0.5) | −0.9779 | −0.8816 | −0.8425 | 2.1433 | 2.1699 | 2.1790 |
| (0.167, 0.25, 0.25) | −0.9771 | −0.8798 | −0.8428 | 2.1423 | 2.1696 | 2.1788 |
| (0.5, 0.5, 0.5) | −0.9653 | −0.8534 | −0.8428 | 2.1606 | 2.1657 | 2.1729 |
| (0, 0, 0.5) | −0.9546 | −0.8744 | −0.8514 | 2.1343 | 2.1686 | 2.1829 |
| (0.5, 0.25, 0) | −0.9566 | −0.8636 | −0.8447 | 2.1401 | 2.1650 | 2.1744 |
| (0.167, 0.5, −0.25) | −0.9690 | −0.8801 | −0.8448 | 2.1605 | 2.1696 | 2.1729 |
| (0.5, 0.25, −0.25) | −0.9594 | −0.8655 | −0.8449 | 2.1409 | 2.1651 | 2.1746 |
| (0.167, 0.5, 0.5) | −0.9677 | −0.8823 | −0.8452 | 2.1614 | 2.1698 | 2.1740 |
| (0.167, 0.5, 0) | −0.9670 | −0.8784 | −0.8454 | 2.1598 | 2.1693 | 2.1721 |
| (0.5, 0.25, 0.25) | −0.9607 | −0.8645 | −0.8454 | 2.1412 | 2.1655 | 2.1743 |
| (0.5, 0.25, 0.5) | −0.9635 | −0.8664 | −0.8456 | 2.1420 | 2.1656 | 2.1745 |
| (0.167, 0.5, 0.25) | −0.9658 | −0.8806 | −0.8458 | 2.1607 | 2.1696 | 2.1731 |
| (0.333, −0.25, −0.25) | −0.9586 | −0.8698 | −0.8471 | 2.1413 | 2.1658 | 2.1764 |
| (0.333, −0.25, 0) | −0.9538 | −0.8682 | −0.8474 | 2.1403 | 2.1654 | 2.1766 |
| (0.333, −0.25, 0.5) | −0.9594 | −0.8718 | −0.8475 | 2.1422 | 2.1658 | 2.1768 |
| (0.333, −0.25, 0.25) | −0.9546 | −0.8703 | −0.8478 | 2.1412 | 2.1654 | 2.1770 |
| (0, 0.25, 0) | −0.9631 | −0.8816 | −0.8480 | 2.1416 | 2.1694 | 2.1809 |
| (0, 0.25, 0.25) | −0.9644 | −0.8830 | −0.8480 | 2.1426 | 2.1697 | 2.1810 |
| (0, 0.25, 0.5) | −0.9641 | −0.8843 | −0.8481 | 2.1436 | 2.1699 | 2.1813 |
| (0.167, −0.25, −0.25) | −0.9544 | −0.8811 | −0.8481 | 2.1421 | 2.1678 | 2.1799 |
| (0, 0.25, −0.25) | −0.9628 | −0.8829 | −0.8482 | 2.1425 | 2.1696 | 2.1811 |
| (0.167, −0.25, 0.5) | −0.9539 | −0.8828 | −0.8485 | 2.1430 | 2.1679 | 2.1803 |
| (0.167, −0.25, 0) | −0.9511 | −0.8797 | −0.8486 | 2.1410 | 2.1675 | 2.1799 |
| (0, 0.5, 0) | −0.9749 | −0.8852 | −0.8491 | 2.1602 | 2.1709 | 2.1724 |
| (0, 0.5, 0.25) | −0.9748 | −0.8870 | −0.8491 | 2.1610 | 2.1713 | 2.1733 |
| (0, 0.5, 0.5) | −0.9746 | −0.8888 | −0.8491 | 2.1618 | 2.1716 | 2.1744 |
| (0.167, −0.25, 0.25) | −0.9507 | −0.8814 | −0.8491 | 2.1420 | 2.1676 | 2.1803 |

BoltzTraP2 returned −0.8391 eV for the valence band's top and 2.1305 eV for the conduction band's bottom. Their difference is a gap of 2.970 eV, against 2.970 eV in the run that relaxed the cell, which had rVV10 and other settings. A semilocal gap is too narrow, and a hybrid functional widens it by mixing in exact exchange. In separate runs in our DFT code, the dielectric-dependent hybrid of r²SCAN made this state's gap 2.832 eV wider than r²SCAN did, so for transport the two sides were moved that much further apart. That matters only for carriers that heat excites across it, and leaves the masses as they are.

A series can swing between its points, so 40 further k-points beside the edges were calculated and kept out of the fit:

| k | V1 calculated | V1 fitted | C1 calculated | C1 fitted |
| --- | --- | --- | --- | --- |
| (0.178, −0.007, 0.011) | −0.8482 | −0.8483 | 2.1317 | 2.1316 |
| (0.175, 0.039, −0.028) | −0.8472 | −0.8472 | 2.1320 | 2.1318 |
| (0.135, 0.024, 0.071) | −0.8486 | −0.8486 | 2.1321 | 2.1320 |
| (0.108, 0.102, −0.057) | −0.8471 | −0.8473 | 2.1337 | 2.1332 |
| (0.345, −0.007, 0.011) | −0.8481 | −0.8481 | 2.1309 | 2.1309 |
| (0.342, 0.039, −0.028) | −0.8469 | −0.8469 | 2.1311 | 2.1310 |
| (0.301, 0.024, 0.071) | −0.8470 | −0.8470 | 2.1313 | 2.1312 |
| (0.274, 0.102, −0.057) | −0.8442 | −0.8441 | 2.1329 | 2.1324 |
| (0.345, −0.007, −0.239) | −0.8480 | −0.8480 | 2.1318 | 2.1318 |
| (0.342, 0.039, −0.278) | −0.8469 | −0.8469 | 2.1323 | 2.1322 |
| (0.301, 0.024, −0.179) | −0.8466 | −0.8467 | 2.1317 | 2.1316 |
| (0.274, 0.102, −0.307) | −0.8442 | −0.8441 | 2.1342 | 2.1338 |
| (0.345, 0.243, 0.011) | −0.8407 | −0.8408 | 2.1399 | 2.1398 |
| (0.342, 0.289, −0.028) | −0.8397 | −0.8398 | 2.1434 | 2.1442 |
| (0.301, 0.274, 0.071) | −0.8401 | −0.8400 | 2.1426 | 2.1431 |
| (0.274, 0.352, −0.057) | −0.8396 | −0.8396 | 2.1491 | 2.1508 |
| (0.345, 0.243, 0.261) | −0.8415 | −0.8416 | 2.1412 | 2.1411 |
| (0.342, 0.289, 0.222) | −0.8405 | −0.8407 | 2.1445 | 2.1452 |
| (0.301, 0.274, 0.321) | −0.8406 | −0.8406 | 2.1440 | 2.1445 |
| (0.274, 0.352, 0.193) | −0.8404 | −0.8404 | 2.1499 | 2.1516 |
| (0.345, 0.243, −0.489) | −0.8412 | −0.8412 | 2.1419 | 2.1418 |
| (0.342, 0.289, 0.472) | −0.8404 | −0.8405 | 2.1454 | 2.1461 |
| (0.301, 0.274, −0.429) | −0.8400 | −0.8399 | 2.1443 | 2.1447 |
| (0.274, 0.352, 0.443) | −0.8402 | −0.8402 | 2.1510 | 2.1526 |
| (0.345, 0.243, −0.239) | −0.8404 | −0.8406 | 2.1407 | 2.1406 |
| (0.342, 0.289, −0.278) | −0.8396 | −0.8397 | 2.1445 | 2.1451 |
| (0.301, 0.274, −0.179) | −0.8395 | −0.8395 | 2.1428 | 2.1433 |
| (0.274, 0.352, −0.307) | −0.8394 | −0.8394 | 2.1502 | 2.1518 |
| (0.345, 0.493, 0.011) | −0.8413 | −0.8413 | 2.1593 | 2.1593 |
| (0.342, −0.461, −0.028) | −0.8423 | −0.8422 | 2.1578 | 2.1585 |
| (0.301, −0.476, 0.071) | −0.8428 | −0.8427 | 2.1588 | 2.1591 |
| (0.274, −0.398, −0.057) | −0.8447 | −0.8445 | 2.1529 | 2.1549 |
| (−0.488, −0.007, 0.011) | −0.8502 | −0.8503 | 2.1305 | 2.1305 |
| (−0.491, 0.039, −0.028) | −0.8501 | −0.8501 | 2.1308 | 2.1307 |
| (0.468, 0.024, 0.071) | −0.8499 | −0.8500 | 2.1307 | 2.1307 |
| (0.441, 0.102, −0.057) | −0.8474 | −0.8476 | 2.1323 | 2.1318 |
| (−0.488, −0.007, 0.261) | −0.8504 | −0.8503 | 2.1317 | 2.1317 |
| (−0.491, 0.039, 0.222) | −0.8503 | −0.8502 | 2.1317 | 2.1316 |
| (0.468, 0.024, 0.321) | −0.8502 | −0.8502 | 2.1322 | 2.1321 |
| (0.441, 0.102, 0.193) | −0.8478 | −0.8480 | 2.1330 | 2.1326 |

Over all the bands, weighted by how near each level is to its edge, the root mean square miss is 0.6 meV. The series overshoots the calculated edges by 1 meV at most.

#### Valleys and band edges

A valley is a minimum of a band's distance from the gap. Minima with a barrier of under 15 meV between them count as one valley, which is placed at a point of symmetry if it holds one, and its depth is that of its lowest point. These lie within 0.3 eV of their edge. Copies are those that symmetry makes, less any that are joined in that way, and more copies or bands hold more carriers at the same energy.

| Carriers | k | Depth (eV) | Copies | Bands |
| --- | --- | --- | --- | --- |
| holes | (0.5, 0.5, 0) | 0.000 | 1 | 2 |
| holes | (0.5, 0, 0) | 0.109 | 1 | 1 |
| holes | (0.5, 0.5, 0.5) | 0.155 | 1 | 1 |
| holes | (0.5, 0, 0.5) | 0.203 | 1 | 1 |
| holes | (0.5, 0, 0) | 0.237 | 1 | 1 |
| holes | (0.5, 0, 0.5) | 0.266 | 1 | 2 |
| electrons | (0.5, 0, 0) | 0.000 | 1 | 1 |
| electrons | (0.5, 0, 0) | 0.034 | 1 | 1 |
| electrons | (0.5, 0.5, 0) | 0.041 | 1 | 2 |
| electrons | (0, 0, 0) | 0.294 | 1 | 1 |

The highest valence band is 0.01 eV wide among the calculated points, and the lowest conduction band 0.03 eV.

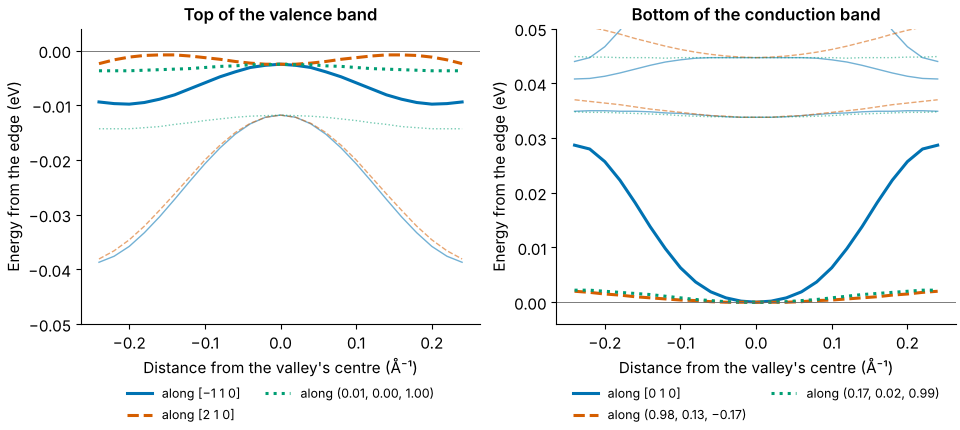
The interpolated bands of state S424 of NaTi3Al3Br4Cl18 near each edge, in r²SCAN, along the three principal axes of that side's conductivity. Thick lines are the band at the edge, and thin ones any of the next three that come into view. The two panels have their own scales.

The band at the holes' edge, in eV from that edge, through k = (0.5, 0.5, 0):

| Distance (Å⁻¹) | Along [−1 1 0] | Along [2 1 0] | Along (0.01, 0.00, 1.00) |
| --- | --- | --- | --- |
| −0.24 | −0.0094 | −0.0024 | −0.0037 |
| −0.22 | −0.0097 | −0.0017 | −0.0037 |
| −0.20 | −0.0098 | −0.0012 | −0.0037 |
| −0.18 | −0.0095 | −0.0009 | −0.0036 |
| −0.16 | −0.0089 | −0.0008 | −0.0035 |
| −0.14 | −0.0081 | −0.0008 | −0.0034 |
| −0.12 | −0.0070 | −0.0010 | −0.0033 |
| −0.10 | −0.0059 | −0.0013 | −0.0031 |
| −0.08 | −0.0048 | −0.0016 | −0.0029 |
| −0.06 | −0.0039 | −0.0020 | −0.0028 |
| −0.04 | −0.0031 | −0.0023 | −0.0026 |
| −0.02 | −0.0027 | −0.0025 | −0.0026 |
| 0.00 | −0.0025 | −0.0025 | −0.0025 |
| 0.02 | −0.0027 | −0.0025 | −0.0026 |
| 0.04 | −0.0031 | −0.0023 | −0.0026 |
| 0.06 | −0.0039 | −0.0020 | −0.0028 |
| 0.08 | −0.0048 | −0.0016 | −0.0029 |
| 0.10 | −0.0059 | −0.0013 | −0.0031 |
| 0.12 | −0.0070 | −0.0010 | −0.0033 |
| 0.14 | −0.0081 | −0.0008 | −0.0034 |
| 0.16 | −0.0089 | −0.0008 | −0.0035 |
| 0.18 | −0.0095 | −0.0009 | −0.0036 |
| 0.20 | −0.0098 | −0.0012 | −0.0037 |
| 0.22 | −0.0097 | −0.0017 | −0.0037 |
| 0.24 | −0.0094 | −0.0024 | −0.0037 |

Its rise is its mean move away from the gap at ±0.04 Å⁻¹, and a parabola has m/mₑ = 3.81 eV Å² × k² over that rise. These masses are the fitted series' at this one point, and the next section's average over all the warm carriers. A rise that is smaller than the fit's miss of 0.6 meV gives only a rough one.

| Along | Rise (meV) | Mass (mₑ) |
| --- | --- | --- |
| [−1 1 0] | 0.60 | 10 |
| [2 1 0] | −0.20 | flat |
| (0.01, 0.00, 1.00) | 0.10 | flat |

The band at the electrons' edge, in eV from that edge, through k = (0.5, 0, 0):

| Distance (Å⁻¹) | Along [0 1 0] | Along (0.98, 0.13, −0.17) | Along (0.17, 0.02, 0.99) |
| --- | --- | --- | --- |
| −0.24 | 0.0287 | 0.0020 | 0.0022 |
| −0.22 | 0.0280 | 0.0018 | 0.0022 |
| −0.20 | 0.0257 | 0.0015 | 0.0020 |
| −0.18 | 0.0223 | 0.0013 | 0.0018 |
| −0.16 | 0.0182 | 0.0010 | 0.0016 |
| −0.14 | 0.0138 | 0.0008 | 0.0014 |
| −0.12 | 0.0098 | 0.0006 | 0.0011 |
| −0.10 | 0.0063 | 0.0004 | 0.0008 |
| −0.08 | 0.0037 | 0.0003 | 0.0005 |
| −0.06 | 0.0019 | 0.0001 | 0.0003 |
| −0.04 | 0.0008 | 0.0000 | 0.0001 |
| −0.02 | 0.0002 | 0.0000 | 0.0000 |
| 0.00 | 0.0000 | 0.0000 | 0.0000 |
| 0.02 | 0.0002 | 0.0000 | 0.0000 |
| 0.04 | 0.0008 | 0.0000 | 0.0001 |
| 0.06 | 0.0019 | 0.0001 | 0.0003 |
| 0.08 | 0.0037 | 0.0003 | 0.0005 |
| 0.10 | 0.0063 | 0.0004 | 0.0008 |
| 0.12 | 0.0098 | 0.0006 | 0.0011 |
| 0.14 | 0.0138 | 0.0008 | 0.0014 |
| 0.16 | 0.0182 | 0.0010 | 0.0016 |
| 0.18 | 0.0223 | 0.0013 | 0.0018 |
| 0.20 | 0.0257 | 0.0015 | 0.0020 |
| 0.22 | 0.0280 | 0.0018 | 0.0022 |
| 0.24 | 0.0287 | 0.0020 | 0.0022 |

Its rises and masses are found in the same way.

| Along | Rise (meV) | Mass (mₑ) |
| --- | --- | --- |
| [0 1 0] | 0.80 | 7.6 |
| (0.98, 0.13, −0.17) | 0.00 | flat |
| (0.17, 0.02, 0.99) | 0.10 | flat |

#### Effective masses

The mass that counts for conduction averages over every valley and band that the carriers occupy. With one time τ between collisions, σ = ne²τ/m, so the calculated σ/τ and n give the tensor 1/m without any knowledge of τ.

For holes at 300 K, BoltzTraP2 returned these densities and conductivities, with σ/τ in 10¹⁶ S/(m s):

| Fermi level into the band (eV) | Holes per cm³ | xx | xy | xz | yy | yz | zz |
| --- | --- | --- | --- | --- | --- | --- | --- |
| −0.300 | 1.11×10¹⁶ | 0.0004 | −0.0001 | 0.0000 | 0.0004 | 0.0000 | 0.0000 |
| −0.280 | 2.40×10¹⁶ | 0.0008 | −0.0002 | 0.0000 | 0.0009 | 0.0000 | 0.0000 |
| −0.260 | 5.20×10¹⁶ | 0.0018 | −0.0004 | 0.0000 | 0.0020 | 0.0000 | 0.0001 |
| −0.240 | 1.13×10¹⁷ | 0.0040 | −0.0009 | 0.0000 | 0.0044 | 0.0000 | 0.0001 |
| −0.220 | 2.44×10¹⁷ | 0.0086 | −0.0019 | −0.0001 | 0.0096 | 0.0000 | 0.0003 |
| −0.200 | 5.30×10¹⁷ | 0.0187 | −0.0040 | −0.0002 | 0.0208 | −0.0001 | 0.0006 |
| −0.180 | 1.15×10¹⁸ | 0.0405 | −0.0087 | −0.0003 | 0.0450 | −0.0001 | 0.0013 |
| −0.160 | 2.49×10¹⁸ | 0.0876 | −0.0188 | −0.0007 | 0.0975 | −0.0003 | 0.0029 |
| −0.140 | 5.38×10¹⁸ | 0.1895 | −0.0406 | −0.0016 | 0.2109 | −0.0006 | 0.0062 |
| −0.120 | 1.16×10¹⁹ | 0.4088 | −0.0874 | −0.0035 | 0.4548 | −0.0013 | 0.0134 |
| −0.100 | 2.50×10¹⁹ | 0.8770 | −0.1867 | −0.0074 | 0.9752 | −0.0027 | 0.0288 |
| −0.080 | 5.34×10¹⁹ | 1.8596 | −0.3918 | −0.0158 | 2.0648 | −0.0058 | 0.0614 |

Between those rows, the 1.0×10¹⁷ holes per cm³ of a net doping of 10¹⁷ have this σ/τ, in the same unit:

```
    0.003526    -0.000757    -0.000030
   -0.000757     0.003926    -0.000011
   -0.000030    -0.000011     0.000115
```

Dividing by ne²/mₑ = 0.2818, also in that unit, gives 1/m in 1/mₑ:

```
    0.01251    -0.00269    -0.00011
   -0.00269     0.01393    -0.00004
   -0.00011    -0.00004     0.00041
```

Its principal masses are over 30 along [−1 1 0], over 30 along [2 1 0] and over 30 along (0.01, 0.00, 1.00). The conductivity mass of grains side by side is their harmonic mean, 112 mₑ, which says only that the band is flat and its carriers are localised. The Fermi level lies 0.243 eV from the edge, inside the gap, where one parabolic band of free electrons would hold 2.07×10¹⁵ per cm³. The density-of-states mass is therefore (1.00×10¹⁷/2.07×10¹⁵)^(2/3) = 13.3 mₑ.

With four different tenths of the k-points left out of the fit, though never the two at the edges, the conductivity mass is 113.1, 112.5, 111.6 and 112.8. Its largest change, 1.3 mₑ, is taken as the error from the sampling.

For electrons at 300 K, BoltzTraP2 returned these densities and conductivities, with σ/τ in 10¹⁶ S/(m s):

| Fermi level into the band (eV) | Electrons per cm³ | xx | xy | xz | yy | yz | zz |
| --- | --- | --- | --- | --- | --- | --- | --- |
| −0.300 | 1.21×10¹⁶ | 0.0001 | −0.0002 | 0.0000 | 0.0018 | 0.0000 | 0.0000 |
| −0.280 | 2.62×10¹⁶ | 0.0001 | −0.0005 | 0.0000 | 0.0039 | 0.0000 | 0.0000 |
| −0.260 | 5.68×10¹⁶ | 0.0003 | −0.0011 | 0.0000 | 0.0084 | 0.0000 | 0.0001 |
| −0.240 | 1.23×10¹⁷ | 0.0005 | −0.0023 | 0.0000 | 0.0182 | 0.0000 | 0.0001 |
| −0.220 | 2.67×10¹⁷ | 0.0012 | −0.0051 | −0.0001 | 0.0394 | 0.0000 | 0.0002 |
| −0.200 | 5.79×10¹⁷ | 0.0026 | −0.0110 | −0.0001 | 0.0853 | 0.0000 | 0.0005 |
| −0.180 | 1.25×10¹⁸ | 0.0056 | −0.0237 | −0.0002 | 0.1849 | 0.0000 | 0.0011 |
| −0.160 | 2.72×10¹⁸ | 0.0121 | −0.0514 | −0.0005 | 0.4004 | −0.0001 | 0.0024 |
| −0.140 | 5.88×10¹⁸ | 0.0262 | −0.1112 | −0.0011 | 0.8657 | −0.0001 | 0.0053 |
| −0.120 | 1.27×10¹⁹ | 0.0565 | −0.2397 | −0.0024 | 1.8667 | −0.0003 | 0.0114 |
| −0.100 | 2.74×10¹⁹ | 0.1213 | −0.5137 | −0.0051 | 4.0005 | −0.0006 | 0.0243 |
| −0.080 | 5.88×10¹⁹ | 0.2580 | −1.0864 | −0.0106 | 8.4632 | −0.0012 | 0.0510 |

Between those rows, the 1.0×10¹⁷ electrons per cm³ of a net doping of 10¹⁷ have this σ/τ, in the same unit:

```
    0.000446    -0.001895    -0.000019
   -0.001895     0.014755    -0.000002
   -0.000019    -0.000002     0.000090
```

Dividing by ne²/mₑ = 0.2818, also in that unit, gives 1/m in 1/mₑ:

```
    0.00158    -0.00672    -0.00007
   -0.00672     0.05236    -0.00001
   -0.00007    -0.00001     0.00032
```

Its principal masses are 19 along [0 1 0], over 30 along (0.98, 0.13, −0.17) and over 30 along (0.17, 0.02, 0.99). The conductivity mass of grains side by side is their harmonic mean, 55.3 mₑ, which says only that the band is flat and its carriers are localised. The Fermi level lies 0.245 eV from the edge, inside the gap, where one parabolic band of free electrons would hold 1.89×10¹⁵ per cm³. The density-of-states mass is therefore (1.00×10¹⁷/1.89×10¹⁵)^(2/3) = 14.1 mₑ.

With four different tenths of the k-points left out of the fit, though never the two at the edges, the conductivity mass is 55.93, 54.89, 57.72 and 55.51. Its largest change, 2.4 mₑ, is taken as the error from the sampling. BoltzTraP2's four fits and sums, for both carriers, took 28 s on 4 CPUs (AMD EPYC).

Hotter carriers reach further from the edge, where a band is no longer a parabola and other valleys begin:

| Carriers | T (K) | Lightest | Middle | Heaviest | Conductivity mass | Density-of-states mass |
| --- | --- | --- | --- | --- | --- | --- |
| holes | 300 | over 30 | over 30 | over 30 | over 30 | 13.3 |
| holes | 600 | over 30 | over 30 | over 30 | over 30 | 8.62 |
| holes | 900 | over 30 | over 30 | over 30 | over 30 | 6.95 |
| electrons | 300 | 18.8 | over 30 | over 30 | over 30 | 14.1 |
| electrons | 600 | over 30 | over 30 | over 30 | over 30 | 10.2 |
| electrons | 900 | over 30 | over 30 | over 30 | over 30 | 8.01 |

#### The undoped crystal

A band holds carriers as N = 2(m kT/2πħ²)^(3/2) levels at its edge would, with m the density-of-states mass above. Heat then excites nᵢ = √(N_c N_v) exp(−E_g/2kT) of each kind. The gap is 2.970 + 2.832 = 5.802 eV, with the correction from the dielectric-dependent hybrid of r²SCAN, and is kept at its value for atoms at rest. Hybrids differ in how much exact exchange they mix in, and so in the gap. In the calculation of this polymorph's optics, HSE06 widens it by 3.897 − 2.971 = 0.926 eV. That would multiply nᵢ at 300 K by exp((2.832 − 0.926) eV/2kT), which is about 1.0×10¹⁶, and shows how uncertain nᵢ is.

| T (K) | N_c (per cm³) | N_v (per cm³) | E_g/2kT | nᵢ (per cm³) | Fermi level above the valence top (eV) |
| --- | --- | --- | --- | --- | --- |
| 300 | 1.33×10²¹ | 1.21×10²¹ | 112.21 | 2.36×10⁻²⁸ | 2.900 |
| 600 | 2.32×10²¹ | 1.80×10²¹ | 56.10 | 8.80×10⁻⁴ | 2.894 |
| 900 | 2.95×10²¹ | 2.39×10²¹ | 37.40 | 1.52×10⁵ | 2.893 |

### Ordering S376

#### The bands

The cell, in Å, is the one relaxed in r²SCAN+rVV10, with 29 atoms. Tensors below are in its Cartesian frame, directions in square brackets are the nearest short multiples of its vectors, within 8°, and k-points are fractions of its reciprocal vectors.

```
    6.5952    -0.0049     0.0039
   -1.2389     9.4474    -0.0070
   -1.7176    -2.9851    13.9451
```

The density was found in r²SCAN without spin–orbit coupling, in VASP, with plane waves to 500 eV on a 4×3×2 mesh. rVV10, which serves the forces, is left out.

VASP printed these iterations, with the energy, its change and the residuals:

```
       N       E                     dE             d eps       ncg     rms          rms(c)
DAV:   1    -0.282482191937E+03   -0.28248E+03   -0.56228E+00  6376   0.242E+01    0.699E+00
DAV:   2    -0.281738746739E+03    0.74345E+00   -0.26053E+00  6656   0.214E+01    0.538E+00
DAV:   3    -0.281346705409E+03    0.39204E+00   -0.43834E-01  6696   0.129E+01    0.255E+00
DAV:   4    -0.281352214889E+03   -0.55095E-02   -0.14343E-01  6792   0.388E+00    0.731E-01
DAV:   5    -0.281344462019E+03    0.77529E-02   -0.49453E-02  6824   0.181E+00    0.389E-01
DAV:   6    -0.281344852448E+03   -0.39043E-03   -0.53308E-03  6432   0.343E-01    0.369E-01
DAV:   7    -0.281344587491E+03    0.26496E-03   -0.13357E-04  3768   0.958E-02    0.316E-01
DAV:   8    -0.281344200241E+03    0.38725E-03   -0.41162E-03  6528   0.299E-01    0.162E-01
DAV:   9    -0.281344295783E+03   -0.95543E-04   -0.12599E-03  5224   0.147E-01    0.182E-01
DAV:  10    -0.281344204867E+03    0.90916E-04   -0.37117E-05  2368   0.655E-02    0.151E-01
DAV:  11    -0.281344060595E+03    0.14427E-03   -0.34262E-04  4552   0.843E-02    0.689E-02
DAV:  12    -0.281344050370E+03    0.10225E-04   -0.12354E-04  2856   0.621E-02    0.412E-02
DAV:  13    -0.281344050887E+03   -0.51630E-06   -0.36737E-05  2352   0.917E-02
   1 F= -.28134405E+03 E0= -.28134405E+03  d E =-.105287E-29
```

Transport needs the bands' slopes within a few kT of each edge, which a uniform mesh smooths over where a valley is narrow. So the levels were found on a 6×6×4 mesh. No band bends sharply enough near an edge to need a finer spacing there. The mesh has 76 distinct k-points. 22 valence and 14 conduction bands come within 1.2 eV of the edges, and BoltzTraP2 fitted each by a Fourier series that reaches 103 Å in real space. The density, the levels and the fit took 1985 s on 16 CPUs (AMD EPYC).

These are the levels in eV that VASP returned at those k-points, beginning with the nearest to either edge. V1 is the highest valence level and C1 the lowest conduction level.

| k | V3 | V2 | V1 | C1 | C2 | C3 |
| --- | --- | --- | --- | --- | --- | --- |
| (0.5, 0.5, 0) | −1.1702 | −1.0607 | −0.8870 | 2.1117 | 2.1399 | 2.4219 |
| (0, 0.5, 0) | −1.1328 | −1.0493 | −0.9805 | 2.0690 | 2.1046 | 2.4076 |
| (0, 0.333, 0) | −1.1357 | −1.0681 | −0.9733 | 2.0694 | 2.1055 | 2.3923 |
| (0.5, 0.333, 0) | −1.1611 | −1.0571 | −0.8878 | 2.1137 | 2.1399 | 2.4166 |
| (0, 0.5, 0.25) | −1.1324 | −1.0512 | −0.9813 | 2.0699 | 2.1052 | 2.4083 |
| (0, 0.167, 0) | −1.1389 | −1.0957 | −0.9621 | 2.0702 | 2.1069 | 2.3776 |
| (0, 0.333, −0.25) | −1.1357 | −1.0697 | −0.9742 | 2.0702 | 2.1060 | 2.3929 |
| (0, 0.333, 0.25) | −1.1352 | −1.0694 | −0.9740 | 2.0704 | 2.1059 | 2.3930 |
| (0.5, 0.167, 0) | −1.1583 | −1.0536 | −0.8887 | 2.1178 | 2.1400 | 2.4096 |
| (0, 0, 0) | −1.1462 | −1.0932 | −0.9569 | 2.0707 | 2.1076 | 2.3723 |
| (0.5, 0, 0) | −1.1582 | −1.0545 | −0.8888 | 2.1198 | 2.1402 | 2.4076 |
| (0.5, 0.5, 0.25) | −1.1678 | −1.0605 | −0.8888 | 2.1115 | 2.1405 | 2.4215 |
| (0, 0.5, 0.5) | −1.1321 | −1.0530 | −0.9822 | 2.0708 | 2.1057 | 2.4091 |
| (0, 0.167, −0.25) | −1.1392 | −1.0950 | −0.9631 | 2.0711 | 2.1074 | 2.3781 |
| (0, 0.167, 0.25) | −1.1369 | −1.0964 | −0.9631 | 2.0712 | 2.1073 | 2.3778 |
| (0, 0.333, 0.5) | −1.1353 | −1.0709 | −0.9748 | 2.0712 | 2.1064 | 2.3935 |
| (0.5, 0.333, 0.25) | −1.1598 | −1.0553 | −0.8893 | 2.1137 | 2.1405 | 2.4162 |
| (0.5, 0.333, −0.25) | −1.1603 | −1.0574 | −0.8894 | 2.1135 | 2.1405 | 2.4163 |
| (0.5, 0, 0.25) | −1.1540 | −1.0533 | −0.8895 | 2.1198 | 2.1408 | 2.4075 |
| (0, 0, 0.25) | −1.1452 | −1.0929 | −0.9581 | 2.0716 | 2.1080 | 2.3726 |
| (0.5, 0.167, 0.25) | −1.1547 | −1.0516 | −0.8897 | 2.1179 | 2.1407 | 2.4095 |
| (0.5, 0.167, −0.25) | −1.1580 | −1.0530 | −0.8897 | 2.1177 | 2.1407 | 2.4093 |
| (0, 0.167, 0.5) | −1.1374 | −1.0956 | −0.9640 | 2.0720 | 2.1077 | 2.3784 |
| (0.5, 0, 0.5) | −1.1503 | −1.0521 | −0.8903 | 2.1199 | 2.1415 | 2.4074 |
| (0, 0, 0.5) | −1.1443 | −1.0925 | −0.9592 | 2.0725 | 2.1084 | 2.3728 |
| (0.5, 0.167, 0.5) | −1.1543 | −1.0510 | −0.8907 | 2.1177 | 2.1413 | 2.4092 |
| (0.5, 0.5, 0.5) | −1.1652 | −1.0603 | −0.8907 | 2.1113 | 2.1411 | 2.4211 |
| (0.5, 0.333, 0.5) | −1.1587 | −1.0556 | −0.8909 | 2.1135 | 2.1411 | 2.4159 |
| (0.167, 0.5, 0) | −1.1150 | −1.0556 | −0.9650 | 2.0858 | 2.1064 | 2.4181 |
| (0.167, −0.333, 0) | −1.1103 | −1.0631 | −0.9813 | 2.0859 | 2.1062 | 2.4081 |
| (0.167, 0.333, 0) | −1.1213 | −1.0629 | −0.9519 | 2.0862 | 2.1088 | 2.4083 |
| (0.167, 0.5, −0.25) | −1.1114 | −1.0577 | −0.9673 | 2.0864 | 2.1063 | 2.4180 |
| (0.167, 0.5, 0.25) | −1.1158 | −1.0569 | −0.9662 | 2.0867 | 2.1071 | 2.4183 |
| (0.167, −0.333, −0.25) | −1.1083 | −1.0642 | −0.9837 | 2.0867 | 2.1060 | 2.4083 |
| (0.167, −0.167, 0) | −1.1030 | −1.0810 | −0.9815 | 2.0867 | 2.1082 | 2.3946 |
| (0.167, 0.167, 0) | −1.1308 | −1.0826 | −0.9520 | 2.0868 | 2.1109 | 2.3946 |
| (0.167, 0.333, −0.25) | −1.1181 | −1.0650 | −0.9531 | 2.0868 | 2.1089 | 2.4089 |
| (0.167, −0.333, 0.25) | −1.1100 | −1.0644 | −0.9837 | 2.0868 | 2.1067 | 2.4085 |
| (0.167, 0, 0) | −1.1179 | −1.0957 | −0.9653 | 2.0871 | 2.1104 | 2.3895 |
| (0.167, 0.333, 0.25) | −1.1222 | −1.0640 | −0.9524 | 2.0872 | 2.1097 | 2.4089 |
| (0.167, 0.5, 0.5) | −1.1123 | −1.0589 | −0.9685 | 2.0874 | 2.1070 | 2.4183 |
| (0.167, 0.167, −0.25) | −1.1286 | −1.0832 | −0.9522 | 2.0875 | 2.1112 | 2.3947 |
| (0.167, −0.333, 0.5) | −1.1079 | −1.0655 | −0.9860 | 2.0875 | 2.1064 | 2.4088 |
| (0.167, −0.167, 0.25) | −1.1023 | −1.0825 | −0.9841 | 2.0875 | 2.1084 | 2.3954 |
| (0.167, −0.167, −0.25) | −1.1013 | −1.0815 | −0.9827 | 2.0875 | 2.1082 | 2.3947 |
| (0.167, 0.167, 0.25) | −1.1298 | −1.0830 | −0.9529 | 2.0878 | 2.1115 | 2.3948 |
| (0.167, 0.333, 0.5) | −1.1190 | −1.0661 | −0.9534 | 2.0878 | 2.1098 | 2.4094 |
| (0.167, 0, −0.25) | −1.1160 | −1.0952 | −0.9655 | 2.0879 | 2.1107 | 2.3893 |
| (0.167, 0, 0.25) | −1.1169 | −1.0967 | −0.9673 | 2.0880 | 2.1108 | 2.3899 |
| (0.167, −0.167, 0.5) | −1.1006 | −1.0830 | −0.9853 | 2.0883 | 2.1084 | 2.3954 |
| (0.167, 0.167, 0.5) | −1.1276 | −1.0838 | −0.9530 | 2.0885 | 2.1118 | 2.3948 |
| (0.167, 0, 0.5) | −1.1150 | −1.0961 | −0.9674 | 2.0889 | 2.1111 | 2.3897 |
| (0.333, 0.333, 0) | −1.1441 | −1.0419 | −0.9150 | 2.1126 | 2.1212 | 2.4202 |
| (0.333, 0.5, 0) | −1.1437 | −1.0584 | −0.9156 | 2.1097 | 2.1213 | 2.4225 |
| (0.333, 0.333, 0.25) | −1.1450 | −1.0403 | −0.9164 | 2.1132 | 2.1220 | 2.4196 |
| (0.333, 0.333, −0.25) | −1.1427 | −1.0418 | −0.9171 | 2.1123 | 2.1217 | 2.4198 |
| (0.333, 0.5, 0.25) | −1.1444 | −1.0582 | −0.9175 | 2.1101 | 2.1220 | 2.4220 |
| (0.333, 0.5, −0.25) | −1.1422 | −1.0597 | −0.9179 | 2.1093 | 2.1217 | 2.4222 |
| (0.333, 0.333, 0.5) | −1.1435 | −1.0403 | −0.9185 | 2.1129 | 2.1225 | 2.4192 |
| (0.333, 0.167, 0) | −1.1514 | −1.0431 | −0.9191 | 2.1158 | 2.1217 | 2.4168 |
| (0.333, 0.5, 0.5) | −1.1427 | −1.0594 | −0.9198 | 2.1097 | 2.1224 | 2.4218 |
| (0.333, 0.167, 0.25) | −1.1498 | −1.0418 | −0.9201 | 2.1164 | 2.1225 | 2.4165 |
| (0.333, 0.167, −0.25) | −1.1513 | −1.0412 | −0.9205 | 2.1158 | 2.1223 | 2.4164 |
| (0.333, −0.333, 0) | −1.1468 | −1.0706 | −0.9211 | 2.1101 | 2.1216 | 2.4189 |
| (0.333, 0.167, 0.5) | −1.1497 | −1.0399 | −0.9215 | 2.1163 | 2.1231 | 2.4161 |
| (0.333, −0.333, 0.25) | −1.1494 | −1.0712 | −0.9229 | 2.1103 | 2.1223 | 2.4189 |
| (0.333, −0.333, −0.25) | −1.1471 | −1.0705 | −0.9229 | 2.1099 | 2.1221 | 2.4188 |
| (0.333, 0, 0) | −1.1449 | −1.0649 | −0.9244 | 2.1163 | 2.1221 | 2.4149 |
| (0.333, −0.333, 0.5) | −1.1495 | −1.0711 | −0.9247 | 2.1100 | 2.1228 | 2.4188 |
| (0.333, 0, 0.25) | −1.1423 | −1.0653 | −0.9252 | 2.1165 | 2.1228 | 2.4152 |
| (0.333, 0, −0.25) | −1.1418 | −1.0622 | −0.9253 | 2.1164 | 2.1227 | 2.4149 |
| (0.333, −0.167, 0) | −1.1358 | −1.0783 | −0.9258 | 2.1135 | 2.1220 | 2.4143 |
| (0.333, 0, 0.5) | −1.1395 | −1.0626 | −0.9261 | 2.1167 | 2.1234 | 2.4152 |
| (0.333, −0.167, 0.25) | −1.1364 | −1.0792 | −0.9270 | 2.1135 | 2.1227 | 2.4145 |
| (0.333, −0.167, −0.25) | −1.1322 | −1.0769 | −0.9270 | 2.1134 | 2.1225 | 2.4143 |
| (0.333, −0.167, 0.5) | −1.1326 | −1.0779 | −0.9281 | 2.1135 | 2.1232 | 2.4145 |

BoltzTraP2 returned −0.8870 eV for the valence band's top and 2.0690 eV for the conduction band's bottom. Their difference is a gap of 2.956 eV, against 2.955 eV in the run that relaxed the cell, which had rVV10 and other settings. A semilocal gap is too narrow, and a hybrid functional widens it by mixing in exact exchange. In separate runs in our DFT code, the dielectric-dependent hybrid of r²SCAN made this state's gap 2.836 eV wider than r²SCAN did, so for transport the two sides were moved that much further apart. That matters only for carriers that heat excites across it, and leaves the masses as they are.

A series can swing between its points, so 40 further k-points beside the edges were calculated and kept out of the fit:

| k | V1 calculated | V1 fitted | C1 calculated | C1 fitted |
| --- | --- | --- | --- | --- |
| (0.005, 0.155, −0.011) | −0.9608 | −0.9608 | 2.0703 | 2.0702 |
| (−0.026, 0.158, 0.028) | −0.9656 | −0.9655 | 2.0707 | 2.0708 |
| (−0.016, 0.199, −0.071) | −0.9669 | −0.9667 | 2.0703 | 2.0704 |
| (−0.068, 0.226, 0.057) | −0.9789 | −0.9777 | 2.0728 | 2.0732 |
| (0.005, 0.322, −0.011) | −0.9717 | −0.9719 | 2.0695 | 2.0694 |
| (−0.026, 0.325, 0.028) | −0.9775 | −0.9762 | 2.0699 | 2.0700 |
| (−0.016, 0.365, −0.071) | −0.9782 | −0.9772 | 2.0695 | 2.0696 |
| (−0.068, 0.392, 0.057) | −0.9852 | −0.9819 | 2.0722 | 2.0725 |
| (0.005, 0.322, 0.239) | −0.9722 | −0.9725 | 2.0704 | 2.0704 |
| (−0.026, 0.325, 0.278) | −0.9786 | −0.9774 | 2.0710 | 2.0712 |
| (−0.016, 0.365, 0.179) | −0.9784 | −0.9776 | 2.0700 | 2.0701 |
| (−0.068, 0.392, 0.307) | −0.9870 | −0.9837 | 2.0733 | 2.0737 |
| (0.005, 0.322, −0.261) | −0.9726 | −0.9728 | 2.0704 | 2.0703 |
| (−0.026, 0.325, −0.222) | −0.9784 | −0.9771 | 2.0706 | 2.0706 |
| (−0.016, 0.365, −0.321) | −0.9794 | −0.9785 | 2.0707 | 2.0707 |
| (−0.068, 0.392, −0.193) | −0.9860 | −0.9824 | 2.0727 | 2.0730 |
| (0.005, 0.488, −0.011) | −0.9803 | −0.9804 | 2.0691 | 2.0690 |
| (−0.026, 0.491, 0.028) | −0.9805 | −0.9803 | 2.0695 | 2.0695 |
| (−0.016, −0.468, −0.071) | −0.9793 | −0.9796 | 2.0693 | 2.0693 |
| (−0.068, −0.441, 0.057) | −0.9729 | −0.9741 | 2.0721 | 2.0722 |
| (−0.495, −0.012, −0.011) | −0.8888 | −0.8888 | 2.1198 | 2.1198 |
| (0.474, −0.009, 0.028) | −0.8898 | −0.8899 | 2.1197 | 2.1199 |
| (0.484, 0.032, −0.071) | −0.8892 | −0.8893 | 2.1197 | 2.1198 |
| (0.432, 0.059, 0.057) | −0.8950 | −0.8958 | 2.1191 | 2.1201 |
| (−0.495, −0.012, 0.239) | −0.8895 | −0.8895 | 2.1198 | 2.1198 |
| (0.474, −0.009, 0.278) | −0.8907 | −0.8907 | 2.1197 | 2.1199 |
| (0.484, 0.032, 0.179) | −0.8895 | −0.8896 | 2.1197 | 2.1198 |
| (0.432, 0.059, 0.307) | −0.8959 | −0.8968 | 2.1193 | 2.1203 |
| (−0.495, 0.155, −0.011) | −0.8888 | −0.8887 | 2.1180 | 2.1180 |
| (0.474, 0.158, 0.028) | −0.8893 | −0.8898 | 2.1181 | 2.1183 |
| (0.484, 0.199, −0.071) | −0.8888 | −0.8892 | 2.1171 | 2.1172 |
| (0.432, 0.226, 0.057) | −0.8934 | −0.8948 | 2.1165 | 2.1176 |
| (−0.495, 0.322, −0.011) | −0.8880 | −0.8879 | 2.1140 | 2.1139 |
| (0.474, 0.325, 0.028) | −0.8883 | −0.8889 | 2.1141 | 2.1143 |
| (0.484, 0.365, −0.071) | −0.8879 | −0.8882 | 2.1131 | 2.1132 |
| (0.432, 0.392, 0.057) | −0.8922 | −0.8929 | 2.1127 | 2.1135 |
| (−0.495, 0.488, −0.011) | −0.8870 | −0.8870 | 2.1117 | 2.1117 |
| (0.474, 0.491, 0.028) | −0.8878 | −0.8878 | 2.1117 | 2.1118 |
| (0.484, −0.468, −0.071) | −0.8876 | −0.8874 | 2.1117 | 2.1118 |
| (0.432, −0.441, 0.057) | −0.8929 | −0.8920 | 2.1114 | 2.1121 |

Over all the bands, weighted by how near each level is to its edge, the root mean square miss is 0.9 meV. The series doesn't overshoot the calculated edges.

#### Valleys and band edges

A valley is a minimum of a band's distance from the gap. Minima with a barrier of under 15 meV between them count as one valley, which is placed at a point of symmetry if it holds one, and its depth is that of its lowest point. These lie within 0.3 eV of their edge. Copies are those that symmetry makes, less any that are joined in that way, and more copies or bands hold more carriers at the same energy.

| Carriers | k | Depth (eV) | Copies | Bands |
| --- | --- | --- | --- | --- |
| holes | (0.5, 0.5, 0) | 0.000 | 1 | 1 |
| holes | (0.367, 0.229, 0.472) | 0.148 | 2 | 1 |
| holes | (0.183, −0.167, −0.472) | 0.213 | 2 | 1 |
| holes | (0, 0, 0) | 0.279 | 1 | 1 |
| electrons | (0, 0.5, 0) | 0.000 | 1 | 1 |
| electrons | (0, 0.5, 0) | 0.035 | 1 | 1 |

The highest valence band is 0.10 eV wide among the calculated points, and the lowest conduction band 0.05 eV.

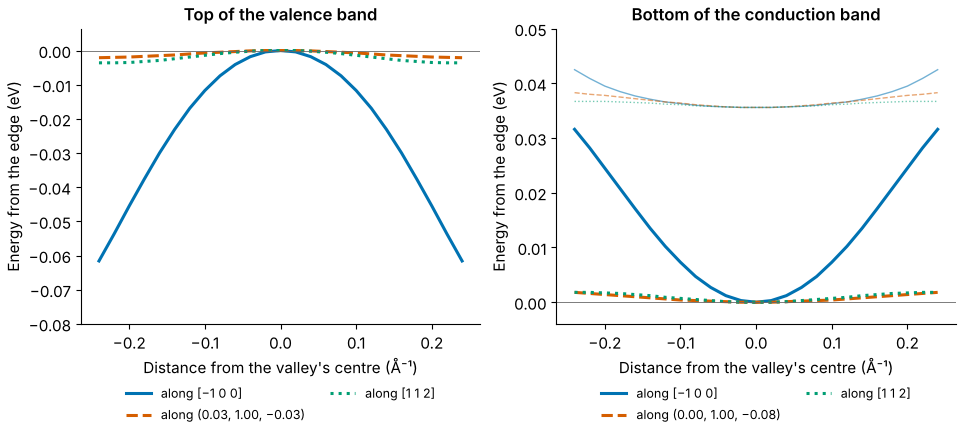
The interpolated bands of state S376 of NaTi3Al3Br4Cl18 (S424) near each edge, in r²SCAN, along the three principal axes of that side's conductivity. Thick lines are the band at the edge, and thin ones any of the next three that come into view. The two panels have their own scales.

The band at the holes' edge, in eV from that edge, through k = (0.5, 0.5, 0):

| Distance (Å⁻¹) | Along [−1 0 0] | Along (0.03, 1.00, −0.03) | Along [1 1 2] |
| --- | --- | --- | --- |
| −0.24 | −0.0616 | −0.0021 | −0.0036 |
| −0.22 | −0.0537 | −0.0020 | −0.0036 |
| −0.20 | −0.0455 | −0.0019 | −0.0035 |
| −0.18 | −0.0376 | −0.0017 | −0.0032 |
| −0.16 | −0.0300 | −0.0015 | −0.0029 |
| −0.14 | −0.0231 | −0.0013 | −0.0024 |
| −0.12 | −0.0169 | −0.0010 | −0.0019 |
| −0.10 | −0.0117 | −0.0007 | −0.0014 |
| −0.08 | −0.0074 | −0.0005 | −0.0009 |
| −0.06 | −0.0041 | −0.0003 | −0.0005 |
| −0.04 | −0.0018 | −0.0001 | −0.0002 |
| −0.02 | −0.0004 | 0.0000 | 0.0000 |
| 0.00 | 0.0000 | 0.0000 | 0.0000 |
| 0.02 | −0.0004 | 0.0000 | 0.0000 |
| 0.04 | −0.0018 | −0.0001 | −0.0002 |
| 0.06 | −0.0041 | −0.0003 | −0.0005 |
| 0.08 | −0.0074 | −0.0005 | −0.0009 |
| 0.10 | −0.0117 | −0.0007 | −0.0014 |
| 0.12 | −0.0169 | −0.0010 | −0.0019 |
| 0.14 | −0.0231 | −0.0013 | −0.0024 |
| 0.16 | −0.0300 | −0.0015 | −0.0029 |
| 0.18 | −0.0376 | −0.0017 | −0.0032 |
| 0.20 | −0.0455 | −0.0019 | −0.0035 |
| 0.22 | −0.0537 | −0.0020 | −0.0036 |
| 0.24 | −0.0616 | −0.0021 | −0.0036 |

Its rise is its mean move away from the gap at ±0.04 Å⁻¹, and a parabola has m/mₑ = 3.81 eV Å² × k² over that rise. These masses are the fitted series' at this one point, and the next section's average over all the warm carriers.

| Along | Rise (meV) | Mass (mₑ) |
| --- | --- | --- |
| [−1 0 0] | 1.80 | 3.4 |
| (0.03, 1.00, −0.03) | 0.10 | flat |
| [1 1 2] | 0.20 | flat |

The band at the electrons' edge, in eV from that edge, through k = (0, 0.5, 0):

| Distance (Å⁻¹) | Along [−1 0 0] | Along (0.00, 1.00, −0.08) | Along [1 1 2] |
| --- | --- | --- | --- |
| −0.24 | 0.0316 | 0.0018 | 0.0018 |
| −0.22 | 0.0282 | 0.0016 | 0.0018 |
| −0.20 | 0.0245 | 0.0014 | 0.0017 |
| −0.18 | 0.0208 | 0.0012 | 0.0016 |
| −0.16 | 0.0171 | 0.0010 | 0.0014 |
| −0.14 | 0.0135 | 0.0008 | 0.0012 |
| −0.12 | 0.0102 | 0.0006 | 0.0009 |
| −0.10 | 0.0073 | 0.0004 | 0.0007 |
| −0.08 | 0.0047 | 0.0003 | 0.0005 |
| −0.06 | 0.0027 | 0.0002 | 0.0003 |
| −0.04 | 0.0012 | 0.0001 | 0.0001 |
| −0.02 | 0.0003 | 0.0000 | 0.0000 |
| 0.00 | 0.0000 | 0.0000 | 0.0000 |
| 0.02 | 0.0003 | 0.0000 | 0.0000 |
| 0.04 | 0.0012 | 0.0001 | 0.0001 |
| 0.06 | 0.0027 | 0.0002 | 0.0003 |
| 0.08 | 0.0047 | 0.0003 | 0.0005 |
| 0.10 | 0.0073 | 0.0004 | 0.0007 |
| 0.12 | 0.0102 | 0.0006 | 0.0009 |
| 0.14 | 0.0135 | 0.0008 | 0.0012 |
| 0.16 | 0.0171 | 0.0010 | 0.0014 |
| 0.18 | 0.0208 | 0.0012 | 0.0016 |
| 0.20 | 0.0245 | 0.0014 | 0.0017 |
| 0.22 | 0.0282 | 0.0016 | 0.0018 |
| 0.24 | 0.0316 | 0.0018 | 0.0018 |

Its rises and masses are found in the same way.

| Along | Rise (meV) | Mass (mₑ) |
| --- | --- | --- |
| [−1 0 0] | 1.20 | 5.1 |
| (0.00, 1.00, −0.08) | 0.10 | flat |
| [1 1 2] | 0.10 | flat |

#### Effective masses

The mass that counts for conduction averages over every valley and band that the carriers occupy. With one time τ between collisions, σ = ne²τ/m, so the calculated σ/τ and n give the tensor 1/m without any knowledge of τ.

For holes at 300 K, BoltzTraP2 returned these densities and conductivities, with σ/τ in 10¹⁶ S/(m s):

| Fermi level into the band (eV) | Holes per cm³ | xx | xy | xz | yy | yz | zz |
| --- | --- | --- | --- | --- | --- | --- | --- |
| −0.280 | 1.21×10¹⁶ | 0.0080 | −0.0002 | 0.0000 | 0.0003 | 0.0000 | 0.0000 |
| −0.260 | 2.61×10¹⁶ | 0.0174 | −0.0004 | 0.0000 | 0.0006 | 0.0000 | 0.0001 |
| −0.240 | 5.66×10¹⁶ | 0.0377 | −0.0010 | 0.0000 | 0.0012 | 0.0000 | 0.0002 |
| −0.220 | 1.23×10¹⁷ | 0.0816 | −0.0021 | 0.0000 | 0.0026 | −0.0001 | 0.0003 |
| −0.200 | 2.66×10¹⁷ | 0.1769 | −0.0046 | 0.0000 | 0.0057 | −0.0001 | 0.0008 |
| −0.180 | 5.76×10¹⁷ | 0.3832 | −0.0099 | 0.0001 | 0.0124 | −0.0003 | 0.0016 |
| −0.160 | 1.25×10¹⁸ | 0.8300 | −0.0214 | 0.0002 | 0.0269 | −0.0007 | 0.0035 |
| −0.140 | 2.70×10¹⁸ | 1.7958 | −0.0464 | 0.0004 | 0.0583 | −0.0015 | 0.0076 |
| −0.120 | 5.84×10¹⁸ | 3.8767 | −0.1003 | 0.0010 | 0.1261 | −0.0032 | 0.0164 |
| −0.100 | 1.26×10¹⁹ | 8.3298 | −0.2168 | 0.0021 | 0.2727 | −0.0069 | 0.0351 |
| −0.080 | 2.69×10¹⁹ | 17.7197 | −0.4666 | 0.0045 | 0.5875 | −0.0146 | 0.0740 |
| −0.060 | 5.66×10¹⁹ | 36.9192 | −0.9967 | 0.0095 | 1.2576 | −0.0298 | 0.1515 |

Between those rows, the 1.0×10¹⁷ holes per cm³ of a net doping of 10¹⁷ have this σ/τ, in the same unit:

```
    0.066503    -0.001713     0.000017
   -0.001713     0.002153    -0.000056
    0.000017    -0.000056     0.000282
```

Dividing by ne²/mₑ = 0.2818, also in that unit, gives 1/m in 1/mₑ:

```
    0.23600    -0.00608     0.00006
   -0.00608     0.00764    -0.00020
    0.00006    -0.00020     0.00100
```

Its principal masses are 4.2 along [1 0 0], over 30 along (0.03, 1.00, −0.03) and over 30 along [1 1 2]. The conductivity mass of grains side by side is their harmonic mean, 12.3 mₑ. The Fermi level lies 0.225 eV from the edge, inside the gap, where one parabolic band of free electrons would hold 4.12×10¹⁵ per cm³. The density-of-states mass is therefore (1.00×10¹⁷/4.12×10¹⁵)^(2/3) = 8.38 mₑ.

With four different tenths of the k-points left out of the fit, though never the two at the edges, the conductivity mass is 12.25, 12.29, 12.24 and 12.29. Its largest change, 0.025 mₑ, is taken as the error from the sampling.

For electrons at 300 K, BoltzTraP2 returned these densities and conductivities, with σ/τ in 10¹⁶ S/(m s):

| Fermi level into the band (eV) | Electrons per cm³ | xx | xy | xz | yy | yz | zz |
| --- | --- | --- | --- | --- | --- | --- | --- |
| −0.300 | 1.20×10¹⁶ | 0.0021 | 0.0000 | 0.0000 | 0.0000 | 0.0000 | 0.0000 |
| −0.280 | 2.61×10¹⁶ | 0.0046 | 0.0000 | 0.0000 | 0.0001 | 0.0000 | 0.0000 |
| −0.260 | 5.65×10¹⁶ | 0.0100 | 0.0000 | 0.0000 | 0.0001 | 0.0000 | 0.0000 |
| −0.240 | 1.23×10¹⁷ | 0.0216 | 0.0000 | 0.0000 | 0.0003 | 0.0000 | 0.0001 |
| −0.220 | 2.66×10¹⁷ | 0.0468 | 0.0000 | 0.0000 | 0.0006 | 0.0000 | 0.0002 |
| −0.200 | 5.76×10¹⁷ | 0.1015 | −0.0001 | 0.0000 | 0.0014 | −0.0001 | 0.0004 |
| −0.180 | 1.25×10¹⁸ | 0.2198 | −0.0002 | 0.0001 | 0.0029 | −0.0002 | 0.0009 |
| −0.160 | 2.70×10¹⁸ | 0.4761 | −0.0004 | 0.0002 | 0.0064 | −0.0004 | 0.0019 |
| −0.140 | 5.85×10¹⁸ | 1.0297 | −0.0008 | 0.0004 | 0.0138 | −0.0008 | 0.0041 |
| −0.120 | 1.27×10¹⁹ | 2.2216 | −0.0017 | 0.0009 | 0.0298 | −0.0018 | 0.0088 |
| −0.100 | 2.73×10¹⁹ | 4.7670 | −0.0036 | 0.0020 | 0.0642 | −0.0038 | 0.0187 |
| −0.080 | 5.85×10¹⁹ | 10.1119 | −0.0077 | 0.0043 | 0.1376 | −0.0079 | 0.0394 |

Between those rows, the 1.0×10¹⁷ electrons per cm³ of a net doping of 10¹⁷ have this σ/τ, in the same unit:

```
    0.017628    -0.000013     0.000007
   -0.000013     0.000235    -0.000014
    0.000007    -0.000014     0.000070
```

Dividing by ne²/mₑ = 0.2818, also in that unit, gives 1/m in 1/mₑ:

```
    0.06256    -0.00005     0.00003
   -0.00005     0.00084    -0.00005
    0.00003    -0.00005     0.00025
```

Its principal masses are 16 along [1 0 0], over 30 along (0.00, 1.00, −0.08) and over 30 along [1 1 2]. The conductivity mass of grains side by side is their harmonic mean, 47.1 mₑ, which says only that the band is flat and its carriers are localised. The Fermi level lies 0.245 eV from the edge, inside the gap, where one parabolic band of free electrons would hold 1.90×10¹⁵ per cm³. The density-of-states mass is therefore (1.00×10¹⁷/1.90×10¹⁵)^(2/3) = 14.0 mₑ.

With four different tenths of the k-points left out of the fit, though never the two at the edges, the conductivity mass is 47.23, 47.21, 47.18 and 47.16. Its largest change, 0.086 mₑ, is taken as the error from the sampling. BoltzTraP2's four fits and sums, for both carriers, took 17 s on 4 CPUs (AMD EPYC).

Hotter carriers reach further from the edge, where a band is no longer a parabola and other valleys begin:

| Carriers | T (K) | Lightest | Middle | Heaviest | Conductivity mass | Density-of-states mass |
| --- | --- | --- | --- | --- | --- | --- |
| holes | 300 | 4.23 | over 30 | over 30 | 12.3 | 8.38 |
| holes | 600 | 7.80 | over 30 | over 30 | 21.5 | 6.26 |
| holes | 900 | 12.9 | over 30 | over 30 | over 30 | 5.52 |
| electrons | 300 | 16.0 | over 30 | over 30 | over 30 | 14.0 |
| electrons | 600 | over 30 | over 30 | over 30 | over 30 | 10.2 |
| electrons | 900 | over 30 | over 30 | over 30 | over 30 | 7.97 |

#### The undoped crystal

A band holds carriers as N = 2(m kT/2πħ²)^(3/2) levels at its edge would, with m the density-of-states mass above. Heat then excites nᵢ = √(N_c N_v) exp(−E_g/2kT) of each kind. The gap is 2.956 + 2.836 = 5.792 eV, with the correction from the dielectric-dependent hybrid of r²SCAN, and is kept at its value for atoms at rest. Hybrids differ in how much exact exchange they mix in, and so in the gap. In the calculation of this polymorph's optics, HSE06 widens it by 3.897 − 2.971 = 0.926 eV. That would multiply nᵢ at 300 K by exp((2.836 − 0.926) eV/2kT), which is about 1.1×10¹⁶, and shows how uncertain nᵢ is.

| T (K) | N_c (per cm³) | N_v (per cm³) | E_g/2kT | nᵢ (per cm³) | Fermi level above the valence top (eV) |
| --- | --- | --- | --- | --- | --- |
| 300 | 1.32×10²¹ | 6.09×10²⁰ | 112.02 | 2.00×10⁻²⁸ | 2.886 |
| 600 | 2.31×10²¹ | 1.11×10²¹ | 56.01 | 7.57×10⁻⁴ | 2.877 |
| 900 | 2.93×10²¹ | 1.69×10²¹ | 37.34 | 1.35×10⁵ | 2.875 |

#### Limits

A mass's error bar is its largest change when a tenth of the k-points is left out of the fit. That covers the sampling alone, and not the functional or the model. Spin–orbit coupling is left out of S424 and S376, though heavy elements make up much of a band edge in the run that relaxed the cell, so that side's mass is uncertain. No Boltzmann mobility of S424 is given for holes. The holes' conductivity mass is over 3 electron masses, so they would go only about an atomic spacing between collisions, and band transport doesn't describe them. No Boltzmann mobility of S424 is given for electrons. The electrons' conductivity mass is over 3 electron masses, so they would go only about an atomic spacing between collisions, and band transport doesn't describe them. Whether the crystal can be doped is a question for its defects.

## Thermoelectric transport

The bands are VASP's, in r²SCAN, with a Hubbard U where the polymorph has one.

### Thermoelectric transport in NaTi3Al3Br4Cl18 (S424)

State S424 stands for the polymorph. Values are also given for S376, which has no share of its own. The bands, and any rates of scattering, are those of the calculation of the carriers.

### Ordering S424

#### From the bands alone

The Seebeck coefficient S is the mean entropy that a carrier takes with it, over its charge. It depends on how the time between collisions changes with energy, and not on its size, so with few carriers, all of one kind, the bands nearly settle it. Rigid bands are filled to each doping. Two simple models show how much it hangs on the scattering: one time for all carriers, and a rate in proportion to the density of states, as sound waves give. σ/τ is the conductivity for each second of that one time. A mean S is tr(σS)/tr σ, in which each direction counts by its conductivity, so off-diagonal terms can put it outside the three entries shown. The second model's rate can turn the sign of S, which is that model's doing and no prediction. Where heat excites about as many carriers as the doping gives, electrons and holes cancel in S, which then hangs on the gap and on the ratio of their times.

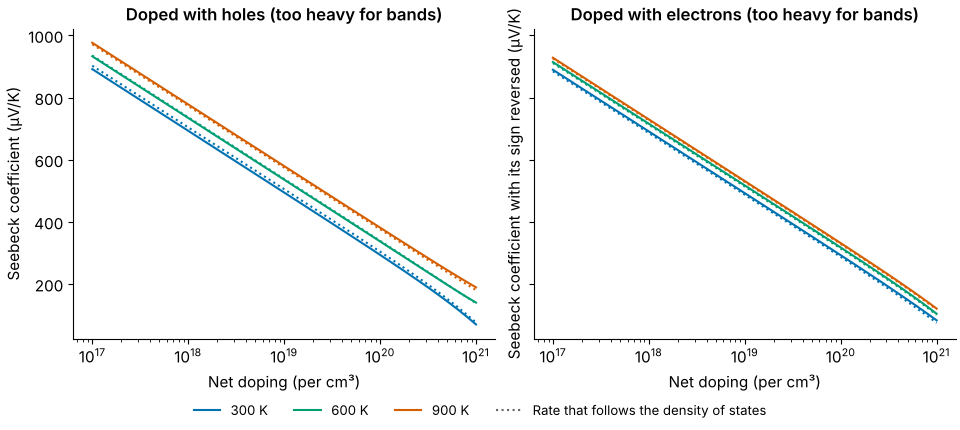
The Seebeck coefficient of state S424 of NaTi3Al3Br4Cl18 from its bands alone, for grains side by side. Solid lines give every carrier the same time between collisions, and dotted ones a rate of scattering in proportion to the density of states. Where the carriers are too heavy for bands, the values are only formal.

With holes, which are too heavy for band transport, so that these are formal values, BoltzTraP2's sums give the following, with S in μV/K:

| T (K) | Net doping per cm³ | Fermi level into the band (eV) | S xx | S yy | S zz | Mean S | Mean S in the second model | σ/τ (S/(m s)) |
| --- | --- | --- | --- | --- | --- | --- | --- | --- |
| 300 | 10¹⁷ | −0.243 | +893 | +892 | +926 | +891 | +902 | 2.52×10¹³ |
| 300 | 3×10¹⁷ | −0.215 | +799 | +797 | +831 | +797 | +808 | 7.57×10¹³ |
| 300 | 10¹⁸ | −0.184 | +695 | +693 | +728 | +693 | +704 | 2.52×10¹⁴ |
| 300 | 3×10¹⁸ | −0.155 | +600 | +598 | +633 | +598 | +609 | 7.56×10¹⁴ |
| 300 | 10¹⁹ | −0.124 | +496 | +495 | +529 | +494 | +505 | 2.52×10¹⁵ |
| 300 | 3×10¹⁹ | −0.095 | +401 | +399 | +434 | +399 | +410 | 7.51×10¹⁵ |
| 300 | 10²⁰ | −0.063 | +295 | +294 | +329 | +294 | +304 | 2.46×10¹⁶ |
| 300 | 3×10²⁰ | −0.032 | +194 | +195 | +231 | +194 | +203 | 6.98×10¹⁶ |
| 300 | 10²¹ | +0.013 | +65 | +74 | +114 | +70 | +76 | 1.82×10¹⁷ |
| 600 | 10¹⁷ | −0.507 | +924 | +940 | +968 | +933 | +935 | 1.63×10¹³ |
| 600 | 3×10¹⁷ | −0.450 | +829 | +845 | +873 | +838 | +840 | 4.90×10¹³ |
| 600 | 10¹⁸ | −0.387 | +725 | +742 | +770 | +734 | +737 | 1.63×10¹⁴ |
| 600 | 3×10¹⁸ | −0.331 | +631 | +647 | +675 | +639 | +642 | 4.90×10¹⁴ |
| 600 | 10¹⁹ | −0.268 | +527 | +543 | +571 | +536 | +538 | 1.63×10¹⁵ |
| 600 | 3×10¹⁹ | −0.211 | +432 | +448 | +476 | +441 | +443 | 4.87×10¹⁵ |
| 600 | 10²⁰ | −0.147 | +328 | +345 | +372 | +337 | +339 | 1.60×10¹⁶ |
| 600 | 3×10²⁰ | −0.086 | +231 | +250 | +277 | +242 | +243 | 4.61×10¹⁶ |
| 600 | 10²¹ | −0.008 | +126 | +150 | +174 | +140 | +139 | 1.32×10¹⁷ |
| 900 | 10¹⁷ | −0.782 | +971 | +979 | +1056 | +976 | +971 | 1.30×10¹³ |
| 900 | 3×10¹⁷ | −0.697 | +876 | +884 | +962 | +882 | +877 | 3.89×10¹³ |
| 900 | 10¹⁸ | −0.603 | +773 | +780 | +858 | +778 | +773 | 1.30×10¹⁴ |
| 900 | 3×10¹⁸ | −0.518 | +678 | +685 | +763 | +683 | +678 | 3.89×10¹⁴ |
| 900 | 10¹⁹ | −0.425 | +574 | +582 | +659 | +579 | +574 | 1.30×10¹⁵ |
| 900 | 3×10¹⁹ | −0.339 | +480 | +487 | +565 | +485 | +480 | 3.87×10¹⁵ |
| 900 | 10²⁰ | −0.244 | +376 | +384 | +462 | +381 | +376 | 1.28×10¹⁶ |
| 900 | 3×10²⁰ | −0.155 | +283 | +290 | +371 | +288 | +282 | 3.74×10¹⁶ |
| 900 | 10²¹ | −0.046 | +186 | +189 | +279 | +189 | +181 | 1.14×10¹⁷ |

With four different tenths of the k-points left out of the fit, the mean S at 300 K and 10¹⁹ holes per cm³ is +494.2, +494.2, +494.5 and +494.3.

With electrons, which are too heavy for band transport, so that these are formal values, BoltzTraP2's sums give the following, with S in μV/K:

| T (K) | Net doping per cm³ | Fermi level into the band (eV) | S xx | S yy | S zz | Mean S | Mean S in the second model | σ/τ (S/(m s)) |
| --- | --- | --- | --- | --- | --- | --- | --- | --- |
| 300 | 10¹⁷ | −0.245 | −947 | −890 | −864 | −889 | −884 | 5.10×10¹³ |
| 300 | 3×10¹⁷ | −0.217 | −853 | −796 | −770 | −795 | −789 | 1.53×10¹⁴ |
| 300 | 10¹⁸ | −0.186 | −749 | −692 | −666 | −691 | −686 | 5.09×10¹⁴ |
| 300 | 3×10¹⁸ | −0.157 | −654 | −597 | −571 | −596 | −591 | 1.53×10¹⁵ |
| 300 | 10¹⁹ | −0.126 | −550 | −493 | −467 | −492 | −487 | 5.08×10¹⁵ |
| 300 | 3×10¹⁹ | −0.098 | −455 | −398 | −372 | −397 | −392 | 1.51×10¹⁶ |
| 300 | 10²⁰ | −0.066 | −350 | −293 | −268 | −293 | −287 | 4.89×10¹⁶ |
| 300 | 3×10²⁰ | −0.036 | −251 | −196 | −172 | −195 | −189 | 1.35×10¹⁷ |
| 300 | 10²¹ | +0.003 | −129 | −83 | −63 | −83 | −75 | 3.31×10¹⁷ |
| 600 | 10¹⁷ | −0.520 | −974 | −914 | −901 | −914 | −911 | 2.34×10¹³ |
| 600 | 3×10¹⁷ | −0.463 | −879 | −819 | −807 | −819 | −816 | 7.03×10¹³ |
| 600 | 10¹⁸ | −0.401 | −776 | −715 | −703 | −716 | −712 | 2.34×10¹⁴ |
| 600 | 3×10¹⁸ | −0.344 | −681 | −621 | −608 | −621 | −618 | 7.02×10¹⁴ |
| 600 | 10¹⁹ | −0.281 | −577 | −517 | −504 | −517 | −514 | 2.34×10¹⁵ |
| 600 | 3×10¹⁹ | −0.224 | −482 | −422 | −409 | −422 | −419 | 6.97×10¹⁵ |
| 600 | 10²⁰ | −0.161 | −378 | −317 | −305 | −317 | −314 | 2.28×10¹⁶ |
| 600 | 3×10²⁰ | −0.102 | −283 | −219 | −207 | −220 | −216 | 6.43×10¹⁶ |
| 600 | 10²¹ | −0.029 | −178 | −103 | −92 | −104 | −101 | 1.72×10¹⁷ |
| 900 | 10¹⁷ | −0.798 | −1059 | −925 | −915 | −928 | −925 | 1.51×10¹³ |
| 900 | 3×10¹⁷ | −0.713 | −965 | −830 | −821 | −833 | −831 | 4.52×10¹³ |
| 900 | 10¹⁸ | −0.620 | −861 | −727 | −717 | −730 | −727 | 1.51×10¹⁴ |
| 900 | 3×10¹⁸ | −0.534 | −766 | −632 | −622 | −635 | −632 | 4.52×10¹⁴ |
| 900 | 10¹⁹ | −0.441 | −663 | −528 | −519 | −531 | −528 | 1.50×10¹⁵ |
| 900 | 3×10¹⁹ | −0.355 | −568 | −433 | −424 | −436 | −433 | 4.49×10¹⁵ |
| 900 | 10²⁰ | −0.261 | −465 | −328 | −319 | −331 | −329 | 1.47×10¹⁶ |
| 900 | 3×10²⁰ | −0.172 | −373 | −231 | −221 | −234 | −231 | 4.19×10¹⁶ |
| 900 | 10²¹ | −0.065 | −281 | −116 | −106 | −121 | −118 | 1.16×10¹⁷ |

With four different tenths of the k-points left out of the fit, the mean S at 300 K and 10¹⁹ electrons per cm³ is −491.8, −491.6, −491.9 and −491.9.

### Ordering S376

#### From the bands alone

The Seebeck coefficient S is the mean entropy that a carrier takes with it, over its charge. It depends on how the time between collisions changes with energy, and not on its size, so with few carriers, all of one kind, the bands nearly settle it. Rigid bands are filled to each doping. Two simple models show how much it hangs on the scattering: one time for all carriers, and a rate in proportion to the density of states, as sound waves give. σ/τ is the conductivity for each second of that one time. A mean S is tr(σS)/tr σ, in which each direction counts by its conductivity, so off-diagonal terms can put it outside the three entries shown. The second model's rate can turn the sign of S, which is that model's doing and no prediction. Where heat excites about as many carriers as the doping gives, electrons and holes cancel in S, which then hangs on the gap and on the ratio of their times.

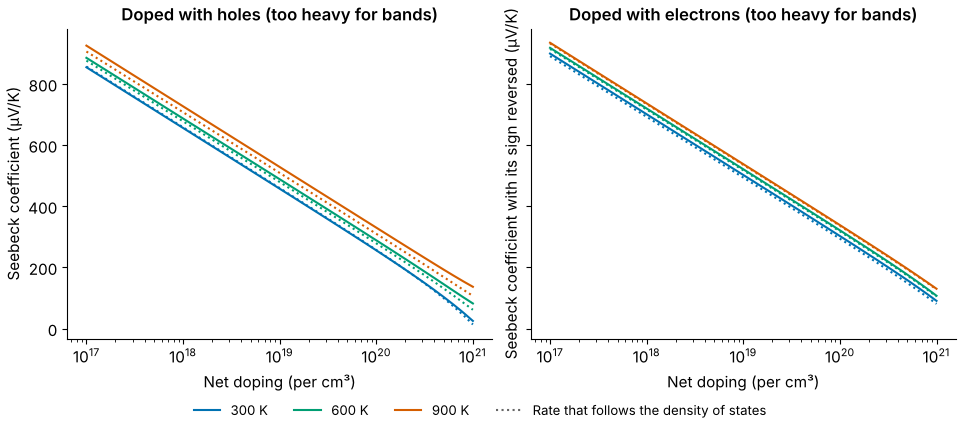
The Seebeck coefficient of state S376 of NaTi3Al3Br4Cl18 (S424) from its bands alone, for grains side by side. Solid lines give every carrier the same time between collisions, and dotted ones a rate of scattering in proportion to the density of states. Where the carriers are too heavy for bands, the values are only formal.

With holes, which are too heavy for band transport, so that these are formal values, BoltzTraP2's sums give the following, with S in μV/K:

| T (K) | Net doping per cm³ | Fermi level into the band (eV) | S xx | S yy | S zz | Mean S | Mean S in the second model | σ/τ (S/(m s)) |
| --- | --- | --- | --- | --- | --- | --- | --- | --- |
| 300 | 10¹⁷ | −0.225 | +849 | +982 | +821 | +855 | +857 | 2.30×10¹⁴ |
| 300 | 3×10¹⁷ | −0.197 | +754 | +887 | +726 | +760 | +762 | 6.89×10¹⁴ |
| 300 | 10¹⁸ | −0.166 | +650 | +783 | +622 | +656 | +658 | 2.30×10¹⁵ |
| 300 | 3×10¹⁸ | −0.137 | +555 | +688 | +528 | +561 | +564 | 6.89×10¹⁵ |
| 300 | 10¹⁹ | −0.106 | +451 | +584 | +424 | +457 | +460 | 2.29×10¹⁶ |
| 300 | 3×10¹⁹ | −0.077 | +356 | +489 | +329 | +362 | +364 | 6.83×10¹⁶ |
| 300 | 10²⁰ | −0.044 | +249 | +381 | +225 | +256 | +257 | 2.22×10¹⁷ |
| 300 | 3×10²⁰ | −0.010 | +146 | +277 | +129 | +154 | +153 | 6.18×10¹⁷ |
| 300 | 10²¹ | +0.043 | +11 | +131 | +35 | +25 | +13 | 1.36×10¹⁸ |
| 600 | 10¹⁷ | −0.482 | +875 | +1004 | +905 | +885 | +876 | 1.31×10¹⁴ |
| 600 | 3×10¹⁷ | −0.425 | +781 | +910 | +810 | +791 | +782 | 3.93×10¹⁴ |
| 600 | 10¹⁸ | −0.363 | +677 | +806 | +706 | +687 | +678 | 1.31×10¹⁵ |
| 600 | 3×10¹⁸ | −0.306 | +582 | +711 | +612 | +592 | +583 | 3.93×10¹⁵ |
| 600 | 10¹⁹ | −0.243 | +478 | +607 | +508 | +488 | +479 | 1.31×10¹⁶ |
| 600 | 3×10¹⁹ | −0.186 | +383 | +512 | +414 | +394 | +384 | 3.89×10¹⁶ |
| 600 | 10²⁰ | −0.122 | +278 | +408 | +312 | +289 | +279 | 1.26×10¹⁷ |
| 600 | 3×10²⁰ | −0.060 | +179 | +311 | +223 | +191 | +179 | 3.50×10¹⁷ |
| 600 | 10²¹ | +0.022 | +64 | +204 | +150 | +82 | +61 | 8.49×10¹⁷ |
| 900 | 10¹⁷ | −0.755 | +907 | +1042 | +1056 | +925 | +906 | 8.51×10¹³ |
| 900 | 3×10¹⁷ | −0.670 | +812 | +947 | +961 | +831 | +811 | 2.55×10¹⁴ |
| 900 | 10¹⁸ | −0.576 | +709 | +844 | +858 | +727 | +708 | 8.51×10¹⁴ |
| 900 | 3×10¹⁸ | −0.491 | +614 | +749 | +763 | +632 | +613 | 2.55×10¹⁵ |
| 900 | 10¹⁹ | −0.398 | +510 | +645 | +660 | +529 | +509 | 8.49×10¹⁵ |
| 900 | 3×10¹⁹ | −0.312 | +415 | +551 | +566 | +434 | +414 | 2.53×10¹⁶ |
| 900 | 10²⁰ | −0.217 | +311 | +447 | +466 | +330 | +310 | 8.26×10¹⁶ |
| 900 | 3×10²⁰ | −0.127 | +215 | +352 | +382 | +236 | +214 | 2.33×10¹⁷ |
| 900 | 10²¹ | −0.017 | +108 | +248 | +314 | +137 | +107 | 6.27×10¹⁷ |

With four different tenths of the k-points left out of the fit, the mean S at 300 K and 10¹⁹ holes per cm³ is +457.2, +457.4, +457.2 and +457.2.

With electrons, which are too heavy for band transport, so that these are formal values, BoltzTraP2's sums give the following, with S in μV/K:

| T (K) | Net doping per cm³ | Fermi level into the band (eV) | S xx | S yy | S zz | Mean S | Mean S in the second model | σ/τ (S/(m s)) |
| --- | --- | --- | --- | --- | --- | --- | --- | --- |
| 300 | 10¹⁷ | −0.245 | −899 | −951 | −869 | −899 | −891 | 5.98×10¹³ |
| 300 | 3×10¹⁷ | −0.217 | −804 | −856 | −774 | −805 | −796 | 1.79×10¹⁴ |
| 300 | 10¹⁸ | −0.186 | −700 | −752 | −671 | −701 | −693 | 5.98×10¹⁴ |
| 300 | 3×10¹⁸ | −0.157 | −606 | −658 | −576 | −606 | −598 | 1.79×10¹⁵ |
| 300 | 10¹⁹ | −0.126 | −502 | −554 | −472 | −502 | −494 | 5.96×10¹⁵ |
| 300 | 3×10¹⁹ | −0.098 | −407 | −458 | −377 | −407 | −399 | 1.78×10¹⁶ |
| 300 | 10²⁰ | −0.066 | −302 | −353 | −273 | −303 | −294 | 5.78×10¹⁶ |
| 300 | 3×10²⁰ | −0.035 | −205 | −253 | −177 | −205 | −196 | 1.62×10¹⁷ |
| 300 | 10²¹ | +0.003 | −90 | −130 | −67 | −91 | −81 | 4.19×10¹⁷ |
| 600 | 10¹⁷ | −0.520 | −917 | −993 | −903 | −918 | −915 | 2.90×10¹³ |
| 600 | 3×10¹⁷ | −0.463 | −822 | −898 | −808 | −823 | −820 | 8.69×10¹³ |
| 600 | 10¹⁸ | −0.400 | −718 | −795 | −705 | −720 | −716 | 2.90×10¹⁴ |
| 600 | 3×10¹⁸ | −0.344 | −624 | −700 | −610 | −625 | −622 | 8.68×10¹⁴ |
| 600 | 10¹⁹ | −0.281 | −520 | −596 | −506 | −521 | −518 | 2.89×10¹⁵ |
| 600 | 3×10¹⁹ | −0.224 | −425 | −501 | −411 | −426 | −423 | 8.62×10¹⁵ |
| 600 | 10²⁰ | −0.161 | −320 | −398 | −306 | −321 | −318 | 2.82×10¹⁶ |
| 600 | 3×10²⁰ | −0.102 | −222 | −303 | −209 | −223 | −220 | 8.01×10¹⁶ |
| 600 | 10²¹ | −0.029 | −105 | −204 | −93 | −107 | −105 | 2.18×10¹⁷ |
| 900 | 10¹⁷ | −0.798 | −929 | −1112 | −917 | −935 | −933 | 1.92×10¹³ |
| 900 | 3×10¹⁷ | −0.713 | −834 | −1017 | −822 | −840 | −838 | 5.75×10¹³ |
| 900 | 10¹⁸ | −0.619 | −730 | −914 | −719 | −736 | −734 | 1.92×10¹⁴ |
| 900 | 3×10¹⁸ | −0.534 | −635 | −819 | −624 | −642 | −639 | 5.74×10¹⁴ |
| 900 | 10¹⁹ | −0.440 | −532 | −715 | −520 | −538 | −536 | 1.91×10¹⁵ |
| 900 | 3×10¹⁹ | −0.355 | −437 | −621 | −425 | −443 | −441 | 5.71×10¹⁵ |
| 900 | 10²⁰ | −0.260 | −332 | −518 | −320 | −338 | −336 | 1.87×10¹⁶ |
| 900 | 3×10²⁰ | −0.172 | −234 | −427 | −223 | −242 | −239 | 5.36×10¹⁶ |
| 900 | 10²¹ | −0.065 | −120 | −337 | −108 | −130 | −128 | 1.50×10¹⁷ |

With four different tenths of the k-points left out of the fit, the mean S at 300 K and 10¹⁹ electrons per cm³ is −502.3, −502.3, −502.4 and −502.4.

#### Limits

The error bar on a Seebeck coefficient from the bands alone is its largest change when a tenth of the k-points is left out of the fit. That covers the sampling alone, and not the functional or the model. Spin–orbit coupling is left out of S424 and S376, though heavy elements make up much of a band edge in the run that relaxed the cell, so that side's mass is uncertain. No power factor of S424 is given for holes. The holes' conductivity mass is over 3 electron masses, so they would go only about an atomic spacing between collisions, and band transport doesn't describe them. No power factor of S424 is given for electrons. The electrons' conductivity mass is over 3 electron masses, so they would go only about an atomic spacing between collisions, and band transport doesn't describe them. The holes are so heavy that they may hop, and the Seebeck coefficient of a band then doesn't apply. The electrons are so heavy that they may hop, and the Seebeck coefficient of a band then doesn't apply. The bands are taken as rigid, and as they are at 0 K. Whether the crystal can be doped so far, or survives these temperatures, isn't decided here.
